# Simulated properties of Fr3Pd5, polymorph S13

Fr3Pd5 is treated as an alloy, with no charges. A structure search gave the polymorphs and their orderings their names. “The learned potential” is the interatomic potential of that search. PET-MAD and PET-OMat are open learned potentials, and are named wherever they're used. These logs supplement a report on the compound, whose other calculations supply the inputs that aren't derived here.

S68, an ordered state of polymorph S13, as partly relaxed in r²SCAN+rVV10 with no U, in fractional coordinates:
P1; a 4.547, b 10.876, c 12.875, α 66.2, β 80.7, γ 78.9
Fr 0.379 0.882 0.338
Fr 0.869 0.221 0.007
Fr 0.874 0.563 0.659
Fr 0.114 0.798 0.002
Fr 0.603 0.138 0.671
Fr 0.107 0.457 0.350
Pd 0.757 0.938 0.542
Pd 0.260 0.635 0.839
Pd 0.257 0.238 0.242
Pd 0.726 0.782 0.767
Pd 0.225 0.082 0.467
Pd 0.723 0.384 0.170
Pd 0.742 0.159 0.353
Pd 0.741 0.562 0.955
Pd 0.243 0.458 0.053
Pd 0.240 0.861 0.656
Fr has 13 to 16 neighbours at 3.13–5.13 Å (uncounted ones from 4.19); Pd has 9 to 12 neighbours at 2.62–4.19 Å.

A calculation below may use another cell or other axes, or relax the structure again.

## Charges and bonding of Fr3Pd5 in polymorph S13

It is one ordered structure, in space group P-1.

Bader's analysis divides space at the surfaces across which the electron density has no gradient, so that each nucleus has a basin. The basins were found in the density of all electrons, rebuilt from the projector-augmented waves, with the weights of Yu and Trinkle in critic2. The smooth valence density was then added up in them, since a grid can't resolve the cusps at the nuclei.

The cell has 16 atoms, and these vectors in Å, which fix the axes x, y and z and all fractional coordinates: a₁ = (4.5469, 0.0026, -0.0052); a₂ = (2.0884, 10.6739, 0.0015); a₃ = (2.0898, 4.8767, 11.7310). The density is that of r²SCAN+rVV10 in VASP at 600 eV, on an 8×4×3 mesh of k-points, and is tabulated on a grid of 72×160×192 points.

```
       N       E                     dE             d eps       ncg     rms          rms(c)
DAV:   1    -0.581972238734E+03   -0.58197E+03   -0.43628E+00 18368   0.139E+01    0.268E+00
DAV:   2    -0.581968036638E+03    0.42021E-02   -0.19819E+00 23012   0.145E+01    0.386E+00
DAV:   3    -0.581849425808E+03    0.11861E+00   -0.91523E-01 22472   0.902E+00    0.239E+00
DAV:   4    -0.581839393015E+03    0.10033E-01   -0.16657E-01 23056   0.343E+00    0.172E+00
DAV:   5    -0.581839196191E+03    0.19682E-03   -0.75977E-02 20968   0.290E+00    0.748E-01
DAV:   6    -0.581836150203E+03    0.30460E-02   -0.68522E-02 20952   0.318E+00    0.500E-01
DAV:   7    -0.581833960087E+03    0.21901E-02   -0.31512E-02 23160   0.179E+00    0.276E-01
DAV:   8    -0.581833734172E+03    0.22592E-03   -0.66551E-03 24192   0.830E-01    0.175E-01
DAV:   9    -0.581833813518E+03   -0.79346E-04   -0.12648E-03 22952   0.298E-01    0.970E-02
DAV:  10    -0.581833833195E+03   -0.19677E-04   -0.32480E-04 22924   0.194E-01    0.374E-02
DAV:  11    -0.581833839249E+03   -0.60536E-05   -0.77986E-05 18000   0.112E-01    0.195E-02
DAV:  12    -0.581833847116E+03   -0.78666E-05   -0.18091E-05 10052   0.447E-02    0.915E-03
DAV:  13    -0.581833851643E+03   -0.45275E-05   -0.57895E-06  7936   0.319E-02
   1 F= -.58183385E+03 E0= -.58180841E+03  d E =-.508843E-01
```

This is critic2's table, with the atoms in order of atomic number. Volumes are in bohr³, each of 0.14818 Å³. The last column has the valence electrons in each basin, and the columns cp, ncp and mult, which label the sites, aren't used. Nor are Pop and Lap, the sums of the whole density and its Laplacian, which the cusps spoil.

```
* Integrated atomic properties
# Integrable properties 1 to 4
# Id   cp   ncp   Name  Z   mult     Volume            Pop             Lap          electrons
  1    1    1      Pd   46  --   1.49095190E+02  4.50113981E+01 -4.09101329E+00  1.83629306E+01
  2    2    2      Pd   46  --   1.59226283E+02  4.50110887E+01  3.19914380E-01  1.83630203E+01
  3    3    3      Pd   46  --   1.51185260E+02  4.46952924E+01  4.96287551E+00  1.83513044E+01
  4    4    4      Pd   46  --   1.51279323E+02  4.49751037E+01  2.20770376E+00  1.83511180E+01
  5    5    5      Pd   46  --   1.49051159E+02  4.65913798E+01 -8.83225233E+00  1.83633478E+01
  6    6    6      Pd   46  --   1.59193128E+02  4.47774007E+01  1.02143633E+00  1.83629051E+01
  7    7    7      Pd   46  --   1.61819298E+02  4.46750667E+01 -7.47769091E-01  1.83365650E+01
  8    8    8      Pd   46  --   1.51241848E+02  4.47658308E+01  1.41229121E+00  1.83309423E+01
  9    9    9      Pd   46  --   1.51304803E+02  4.47337080E+01  7.85751450E+00  1.83311049E+01
  10   10   10     Pd   46  --   1.61848099E+02  4.62809795E+01 -1.31589150E+00  1.83359363E+01
  11   11   11     Fr   87  --   3.89867677E+02  8.79100717E+01  9.23848807E+00  8.42656868E+00
  12   12   12     Fr   87  --   3.86260353E+02  7.92992138E+01  5.06772281E-01  8.40840950E+00
  13   13   13     Fr   87  --   3.72418671E+02  8.34849884E+01 -3.54984153E+00  8.42008734E+00
  14   14   14     Fr   87  --   3.86286540E+02  8.33750252E+01  6.93709678E-01  8.40814440E+00
  15   15   15     Fr   87  --   3.89376697E+02  8.41790308E+01  3.29296940E+00  8.42689830E+00
  16   16   16     Fr   87  --   3.72414351E+02  8.79640685E+01 -1.29769074E+01  8.42071812E+00
------------------------------------------------------------------------------------------------
  Sum                            3.84186868E+03  9.57729647E+02 -5.06652498E-11  2.34000001E+02
```

critic2 took 8.4 s, reading the grids included, with 16 threads (AMD EPYC).

The basins hold 234.000 of the cell's 234 valence electrons, and fill 569.31 of its 569.31 Å³. An atom's charge is the valence count that the calculation gives it, less the electrons N in its basin. Its radius is that of a sphere of the basin's volume.

| Site | Atoms | Fractional position | Valence | N | Charge (e) | Volume (Å³) | Radius (Å) |
| --- | --- | --- | --- | --- | --- | --- | --- |
| Fr1 | 1 | 0.379 0.882 0.338 | 9 | 8.427 | +0.573 | 57.77 | 2.40 |
| Fr2 | 1 | 0.869 0.221 0.007 | 9 | 8.408 | +0.592 | 57.24 | 2.39 |
| Fr3 | 1 | 0.874 0.563 0.658 | 9 | 8.420 | +0.580 | 55.19 | 2.36 |
| Fr4 | 1 | 0.114 0.798 0.002 | 9 | 8.408 | +0.592 | 57.24 | 2.39 |
| Fr5 | 1 | 0.603 0.138 0.671 | 9 | 8.427 | +0.573 | 57.70 | 2.40 |
| Fr6 | 1 | 0.107 0.457 0.350 | 9 | 8.421 | +0.579 | 55.19 | 2.36 |
| Pd1 | 1 | 0.757 0.938 0.542 | 18 | 18.363 | -0.363 | 22.09 | 1.74 |
| Pd2 | 1 | 0.260 0.635 0.839 | 18 | 18.363 | -0.363 | 23.59 | 1.78 |
| Pd3 | 1 | 0.257 0.238 0.242 | 18 | 18.351 | -0.351 | 22.40 | 1.75 |
| Pd4 | 1 | 0.726 0.782 0.767 | 18 | 18.351 | -0.351 | 22.42 | 1.75 |
| Pd5 | 1 | 0.225 0.082 0.467 | 18 | 18.363 | -0.363 | 22.09 | 1.74 |
| Pd6 | 1 | 0.723 0.384 0.170 | 18 | 18.363 | -0.363 | 23.59 | 1.78 |
| Pd7 | 1 | 0.742 0.159 0.353 | 18 | 18.337 | -0.337 | 23.98 | 1.79 |
| Pd8 | 1 | 0.741 0.562 0.955 | 18 | 18.331 | -0.331 | 22.41 | 1.75 |
| Pd9 | 1 | 0.243 0.458 0.053 | 18 | 18.331 | -0.331 | 22.42 | 1.75 |
| Pd10 | 1 | 0.240 0.861 0.656 | 18 | 18.336 | -0.336 | 23.98 | 1.79 |

For an error bar the charges were found again in r²SCAN with lighter settings: 500 eV, a 5×3×2 mesh, a grid of 54×128×160 points and no rVV10.

```
* Integrated atomic properties
# Integrable properties 1 to 4
# Id   cp   ncp   Name  Z   mult     Volume            Pop             Lap          electrons
  1    1    1      Pd   46  --   1.49134709E+02  4.70701954E+01  9.51543342E-01  1.83661773E+01
  2    2    2      Pd   46  --   1.59128113E+02  4.50176963E+01 -4.45472512E+00  1.83677924E+01
  3    3    3      Pd   46  --   1.51279513E+02  4.47948429E+01 -1.59918875E+00  1.83540760E+01
  4    4    4      Pd   46  --   1.51365820E+02  4.61922688E+01 -2.22033717E+00  1.83538322E+01
  5    5    5      Pd   46  --   1.49084515E+02  4.46784664E+01 -4.97849411E-01  1.83664406E+01
  6    6    6      Pd   46  --   1.59098238E+02  4.67354363E+01 -4.15697367E+00  1.83677019E+01
  7    7    7      Pd   46  --   1.61186927E+02  4.48142215E+01  2.28957794E-01  1.83315813E+01
  8    8    8      Pd   46  --   1.50755234E+02  5.48312748E+01 -1.14114601E+01  1.83282141E+01
  9    9    9      Pd   46  --   1.50817656E+02  4.46485872E+01 -6.30893592E+00  1.83284328E+01
  10   10   10     Pd   46  --   1.61211731E+02  5.11764356E+01 -2.00348762E+00  1.83309562E+01
  11   11   11     Fr   87  --   3.89821605E+02  8.03473170E+01 -4.78735094E-01  8.42432596E+00
  12   12   12     Fr   87  --   3.86874969E+02  8.52881711E+01  1.50019604E+01  8.40808825E+00
  13   13   13     Fr   87  --   3.72937605E+02  8.07704425E+01  6.97624730E+00  8.41967074E+00
  14   14   14     Fr   87  --   3.86919517E+02  8.03524509E+01  6.53397692E+00  8.40783896E+00
  15   15   15     Fr   87  --   3.89336565E+02  7.93772385E+01 -1.31109401E+00  8.42463576E+00
  16   16   16     Fr   87  --   3.72915963E+02  8.03121637E+01  4.75010116E+00  8.42024733E+00
------------------------------------------------------------------------------------------------
  Sum                            3.84186868E+03  9.56407209E+02 -9.41824396E-12  2.34000012E+02
```

critic2 took 2.5 s, reading the grids included, with 16 threads (AMD EPYC).

The error bar is the size of the change in each element's mean. It covers the settings, but neither the functional nor the choice of how to divide space.

| Element | First run (e) | Lighter settings (e) | ± |
| --- | --- | --- | --- |
| Fr | +0.582 | +0.583 | 0.001 |
| Pd | -0.349 | -0.350 | 0.001 |

Hirshfeld's rule divides space otherwise. It shares the density at each point among the atoms in proportion to their free, neutral densities, and usually gives smaller charges. Here it was applied to the smooth valence density of the first run.

```
* Integrated atomic properties
# Integrable properties 1 to 4
# Id   cp   ncp   Name  Z   mult     Volume            Pop             Lap          electrons
  1    1    1      Pd   46  --   1.28803607E+02  4.47210746E+01 -7.18084348E-01  1.80714431E+01
  2    2    2      Pd   46  --   1.31439033E+02  4.47210672E+01 -7.00729692E-01  1.80718524E+01
  3    3    3      Pd   46  --   1.29708783E+02  4.44142998E+01 -7.07220243E-01  1.80690671E+01
  4    4    4      Pd   46  --   1.29763690E+02  4.46942723E+01 -7.04835079E-01  1.80690855E+01
  5    5    5      Pd   46  --   1.28790216E+02  4.63008392E+01 -7.21788144E-01  1.80716631E+01
  6    6    6      Pd   46  --   1.31408802E+02  4.44874154E+01 -6.99199091E-01  1.80717543E+01
  7    7    7      Pd   46  --   1.33832476E+02  4.44030636E+01 -6.23750031E-01  1.80648867E+01
  8    8    8      Pd   46  --   1.30418831E+02  4.45029531E+01 -6.45030670E-01  1.80677170E+01
  9    9    9      Pd   46  --   1.30449516E+02  4.44707354E+01 -6.46123524E-01  1.80677806E+01
  10   10   10     Pd   46  --   1.33845324E+02  4.60094547E+01 -6.23185443E-01  1.80647417E+01
  11   11   11     Fr   87  --   4.23603710E+02  8.83645322E+01  1.10977832E+00  8.88216301E+00
  12   12   12     Fr   87  --   4.28529687E+02  7.97719981E+01  1.14487200E+00  8.88231942E+00
  13   13   13     Fr   87  --   4.14956413E+02  8.39531970E+01  1.13728428E+00  8.88956086E+00
  14   14   14     Fr   87  --   4.28612795E+02  8.38479331E+01  1.14414910E+00  8.88215315E+00
  15   15   15     Fr   87  --   4.22983451E+02  8.46343072E+01  1.11437441E+00  8.88335260E+00
  16   16   16     Fr   87  --   4.14722345E+02  8.84325040E+01  1.13948815E+00  8.89046060E+00
------------------------------------------------------------------------------------------------
  Sum                            3.84186868E+03  9.57729647E+02 -4.72970996E-10  2.34000001E+02
```

critic2 took 16.8 s, reading the grids included, with 16 threads (AMD EPYC).

| Element | Valence | Mean N | Hirshfeld charge (e) | Bader charge (e) |
| --- | --- | --- | --- | --- |
| Fr | 9 | 8.885 | +0.115 | +0.582 |
| Pd | 18 | 18.069 | -0.069 | -0.349 |

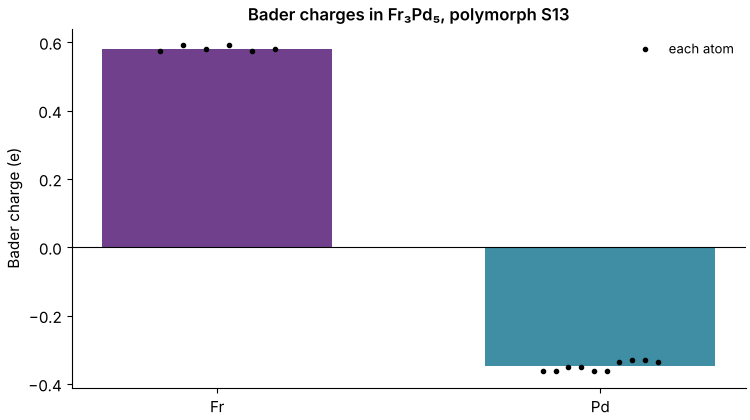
The Bader charge of each atom (dots) and each element's mean (bars).

Neighbours are pairs with no third atom in the sphere that they span, and within 1.2 times either atom's nearest distance, with each distance scaled by the two covalent radii. A contact with under a fifth of the density of the densest one between the same elements is left out, as is one whose line dips twice. Along each pair's straight line the density of all electrons was interpolated, and its least value found. That lies close to the bond critical point of an unbent bond. It is low where closed shells touch, and higher where electrons are shared. Its place divides the distance into two radii.

| Pair | Distance (Å) | In the cell | Least density (e/Å³) | First radius (Å) | Second radius (Å) |
| --- | --- | --- | --- | --- | --- |
| Pd8–Pd9 | 2.623 | 1 | 0.380 | 1.31 | 1.31 |
| Pd8–Pd9 | 2.626 | 1 | 0.378 | 1.31 | 1.31 |
| Pd10–Pd2 | 2.629 | 1 | 0.369 | 1.31 | 1.31 |
| Pd6–Pd7 | 2.630 | 1 | 0.369 | 1.31 | 1.31 |
| Pd4–Pd8 | 2.632 | 1 | 0.370 | 1.32 | 1.32 |
| Pd3–Pd9 | 2.634 | 1 | 0.369 | 1.32 | 1.32 |
| Pd1–Pd7 | 2.637 | 1 | 0.366 | 1.32 | 1.32 |
| Pd10–Pd5 | 2.637 | 1 | 0.366 | 1.32 | 1.32 |
| Pd3–Pd7 | 2.638 | 1 | 0.368 | 1.32 | 1.32 |
| Pd10–Pd4 | 2.638 | 2 | 0.368 | 1.32 | 1.32 |
| Pd3–Pd7 | 2.639 | 1 | 0.367 | 1.32 | 1.32 |
| Pd1–Pd10 | 2.649 | 1 | 0.359 | 1.32 | 1.32 |
| Pd5–Pd7 | 2.649 | 1 | 0.359 | 1.32 | 1.32 |
| Pd1–Pd10 | 2.652 | 1 | 0.357 | 1.33 | 1.33 |
| Pd5–Pd7 | 2.652 | 1 | 0.357 | 1.33 | 1.33 |
| Pd2–Pd9 | 2.655 | 1 | 0.354 | 1.33 | 1.33 |
| Pd6–Pd8 | 2.655 | 1 | 0.354 | 1.33 | 1.33 |
| Pd2–Pd8 | 2.660 | 1 | 0.353 | 1.33 | 1.33 |
| Pd6–Pd9 | 2.660 | 1 | 0.353 | 1.33 | 1.33 |
| Pd6–Pd9 | 2.663 | 1 | 0.351 | 1.33 | 1.33 |
| Pd2–Pd8 | 2.664 | 1 | 0.351 | 1.33 | 1.33 |
| Fr6–Pd3 | 3.128 | 1 | 0.182 | 1.63 | 1.50 |
| Fr3–Pd4 | 3.136 | 1 | 0.180 | 1.63 | 1.51 |
| Fr5–Pd1 | 3.143 | 1 | 0.177 | 1.63 | 1.51 |
| Fr1–Pd5 | 3.151 | 1 | 0.174 | 1.64 | 1.51 |
| Fr2–Pd6 | 3.174 | 1 | 0.168 | 1.65 | 1.52 |
| Fr4–Pd2 | 3.178 | 1 | 0.167 | 1.65 | 1.53 |
| Fr2–Pd8 | 3.437 | 1 | 0.112 | 1.75 | 1.68 |
| Fr4–Pd9 | 3.437 | 1 | 0.112 | 1.75 | 1.68 |
| Fr3–Pd2 | 3.510 | 1 | 0.100 | 1.79 | 1.72 |
| Fr5–Pd4 | 3.513 | 1 | 0.100 | 1.79 | 1.72 |
| Fr1–Pd3 | 3.514 | 1 | 0.100 | 1.79 | 1.72 |
| Fr6–Pd6 | 3.519 | 1 | 0.099 | 1.79 | 1.72 |
| Fr6–Pd6 | 3.521 | 1 | 0.099 | 1.80 | 1.73 |
| Fr3–Pd2 | 3.522 | 1 | 0.099 | 1.80 | 1.73 |
| Fr2–Pd9 | 3.595 | 1 | 0.091 | 1.83 | 1.76 |
| Fr4–Pd8 | 3.600 | 1 | 0.090 | 1.84 | 1.76 |
| Fr4–Pd8 | 3.621 | 1 | 0.088 | 1.85 | 1.77 |
| Fr2–Pd9 | 3.622 | 1 | 0.088 | 1.85 | 1.77 |
| Fr5–Pd5 | 3.647 | 1 | 0.084 | 1.86 | 1.79 |
| Fr1–Pd1 | 3.654 | 1 | 0.084 | 1.86 | 1.79 |
| Fr5–Pd5 | 3.667 | 1 | 0.082 | 1.87 | 1.80 |
| Fr1–Pd1 | 3.670 | 1 | 0.082 | 1.87 | 1.80 |
| Fr6–Pd5 | 3.691 | 1 | 0.080 | 1.88 | 1.81 |
| Fr3–Pd1 | 3.700 | 1 | 0.079 | 1.85 | 1.85 |
| Fr3–Pd8 | 3.766 | 1 | 0.078 | 1.88 | 1.88 |
| Fr6–Pd9 | 3.770 | 1 | 0.078 | 1.89 | 1.89 |
| Fr5–Pd10 | 3.779 | 1 | 0.076 | 1.89 | 1.89 |
| Fr1–Pd7 | 3.784 | 1 | 0.076 | 1.89 | 1.89 |
| Fr5–Pd10 | 3.795 | 1 | 0.075 | 1.90 | 1.90 |
| Fr1–Pd7 | 3.797 | 1 | 0.075 | 1.90 | 1.90 |
| Fr4–Pd4 | 3.803 | 1 | 0.070 | 1.90 | 1.90 |
| Fr2–Pd3 | 3.804 | 1 | 0.070 | 1.90 | 1.90 |
| Fr6–Pd7 | 3.892 | 1 | 0.070 | 1.91 | 1.98 |
| Fr6–Pd7 | 3.894 | 1 | 0.070 | 1.91 | 1.99 |
| Fr3–Pd10 | 3.896 | 1 | 0.069 | 1.91 | 1.99 |
| Fr3–Pd10 | 3.907 | 1 | 0.069 | 1.91 | 1.99 |
| Fr5–Pd7 | 3.949 | 1 | 0.065 | 1.94 | 2.01 |
| Fr1–Pd10 | 3.954 | 1 | 0.065 | 1.94 | 2.02 |
| Fr3–Fr6 | 4.482 | 1 | 0.029 | 2.24 | 2.24 |
| Fr4–Fr6 | 4.524 | 1 | 0.021 | 2.26 | 2.26 |
| Fr2–Fr3 | 4.527 | 1 | 0.021 | 2.26 | 2.26 |
| Fr2–Fr4 | 4.544 | 1 | 0.026 | 2.27 | 2.27 |
| Fr1–Fr1 | 4.547 | 1 | 0.022 | 2.27 | 2.27 |
| Fr2–Fr2 | 4.547 | 1 | 0.021 | 2.27 | 2.27 |
| Fr3–Fr3 | 4.547 | 1 | 0.023 | 2.27 | 2.27 |
| Fr4–Fr4 | 4.547 | 1 | 0.021 | 2.27 | 2.27 |
| Fr5–Fr5 | 4.547 | 1 | 0.022 | 2.27 | 2.27 |
| Fr6–Fr6 | 4.547 | 1 | 0.023 | 2.27 | 2.27 |

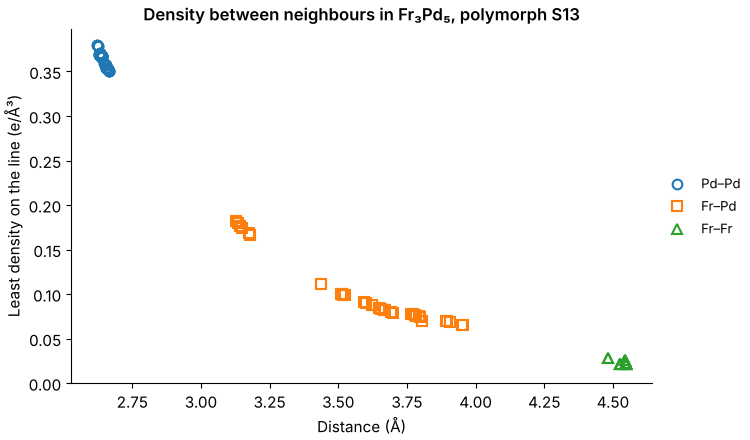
The least electron density on the straight line between each pair of neighbours, against their distance.

This is the density in e/Å³ along the densest contact of each pair of elements, against the share of the way from the first atom to the second.

| Share | Pd–Pd, 2.62 Å | Fr–Pd, 3.13 Å | Fr–Fr, 4.48 Å |
| --- | --- | --- | --- |
| 0.15 | 15.4 | 18.4 | 4.01 |
| 0.20 | 8.97 | 5.6 | 1.31 |
| 0.25 | 4.27 | 2.17 | 0.605 |
| 0.30 | 1.96 | 1.11 | 0.281 |
| 0.35 | 0.984 | 0.629 | 0.13 |
| 0.40 | 0.579 | 0.368 | 0.0633 |
| 0.45 | 0.421 | 0.236 | 0.0359 |
| 0.50 | 0.38 | 0.185 | 0.0286 |
| 0.55 | 0.421 | 0.196 | 0.0359 |
| 0.60 | 0.579 | 0.272 | 0.0633 |
| 0.65 | 0.983 | 0.457 | 0.13 |
| 0.70 | 1.96 | 0.919 | 0.281 |
| 0.75 | 4.27 | 2.12 | 0.605 |
| 0.80 | 8.97 | 5.29 | 1.31 |
| 0.85 | 15.4 | 11.7 | 4.01 |

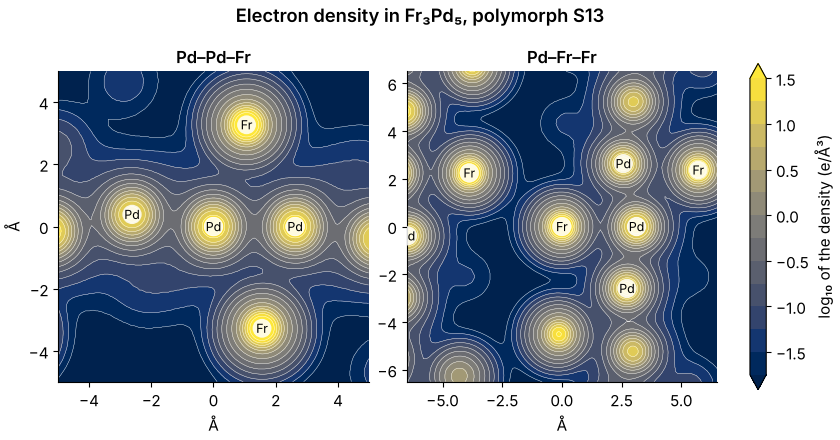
The density of all electrons in planes through Pd–Pd–Fr and Pd–Fr–Fr, with contours a quarter of a decade apart. Atoms within 0.35 Å of a plane are labelled.

The electron localisation function, ELF, is near 1 where electrons pair, 0.5 in a uniform gas, and near 0 between closed shells. It was found from the smooth valence orbitals on a grid of 28×70×80 points, so it is only qualitative near a nucleus, and means nothing inside the cores. These are its values along the same lines.

| Share | Pd–Pd | Fr–Pd | Fr–Fr |
| --- | --- | --- | --- |
| 0.25 | 0.59 | 0.89 | 0.85 |
| 0.30 | 0.46 | 0.88 | 0.78 |
| 0.35 | 0.32 | 0.79 | 0.60 |
| 0.40 | 0.24 | 0.57 | 0.29 |
| 0.45 | 0.22 | 0.27 | 0.07 |
| 0.50 | 0.23 | 0.13 | 0.03 |
| 0.55 | 0.22 | 0.14 | 0.07 |
| 0.60 | 0.24 | 0.21 | 0.29 |
| 0.65 | 0.32 | 0.28 | 0.60 |
| 0.70 | 0.46 | 0.38 | 0.78 |
| 0.75 | 0.59 | 0.51 | 0.85 |

| Pair | Mean ELF where the density is least |
| --- | --- |
| Pd–Pd | 0.22 |
| Fr–Pd | 0.08 |
| Fr–Fr | 0.02 |

Its maxima above 0.6 that lie over 0.45 Å from every nucleus mark bonding pairs, lone pairs, or the closed outer shell of an anion or a cation. One this close to a heavy atom can lie inside its core. In a void with almost no density the function is unreliable. This is the highest beside each site.

| Nearest site | ELF | Fractional position | Distance (Å) | Next nearest | Its distance (Å) |
| --- | --- | --- | --- | --- | --- |
| Fr3 | 0.90 | 0.893 0.500 0.725 | 0.86 | Pd8 | 3.24 |
| Fr6 | 0.90 | 0.107 0.500 0.275 | 0.89 | Pd3 | 2.98 |
| Fr5 | 0.90 | 0.643 0.186 0.600 | 0.86 | Pd1 | 3.00 |
| Fr2 | 0.90 | 0.857 0.157 0.075 | 0.88 | Pd6 | 3.09 |
| Fr1 | 0.90 | 0.357 0.843 0.412 | 0.87 | Pd5 | 2.89 |
| Fr4 | 0.90 | 0.036 0.843 0.938 | 0.87 | Pd2 | 2.96 |
| Pd10 | 0.68 | 0.143 0.900 0.650 | 0.54 | Pd1 | 2.29 |
| Pd7 | 0.68 | 0.750 0.171 0.312 | 0.49 | Pd6 | 2.30 |
| Pd1 | 0.67 | 0.786 0.886 0.562 | 0.52 | Pd4 | 2.40 |
| Pd3 | 0.67 | 0.286 0.186 0.262 | 0.52 | Pd5 | 2.41 |
| Pd5 | 0.67 | 0.143 0.086 0.500 | 0.52 | Pd1 | 2.45 |
| Pd4 | 0.67 | 0.643 0.786 0.800 | 0.53 | Pd8 | 2.46 |
| Pd8 | 0.67 | 0.821 0.586 0.962 | 0.53 | Pd9 | 2.32 |
| Pd6 | 0.67 | 0.786 0.386 0.200 | 0.52 | Pd3 | 2.41 |
| Pd9 | 0.67 | 0.179 0.429 0.050 | 0.49 | Pd6 | 2.38 |
| Pd2 | 0.67 | 0.357 0.629 0.812 | 0.52 | Pd4 | 2.43 |

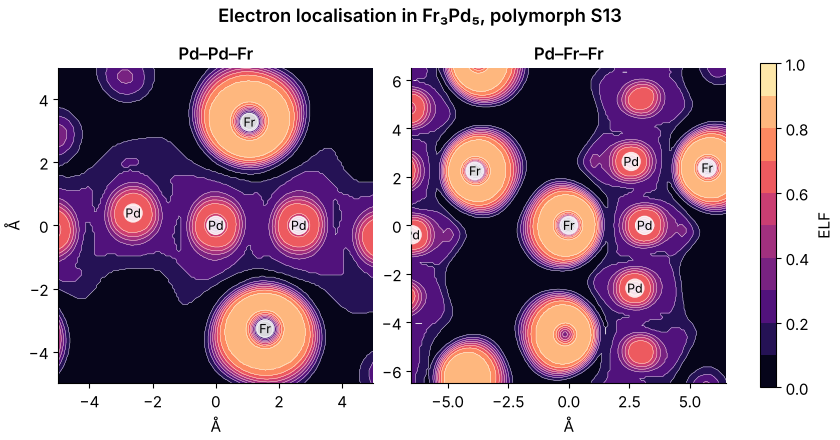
The electron localisation function of the valence electrons in planes through Pd–Pd–Fr and Pd–Fr–Fr. Atoms within 0.35 Å of a plane are labelled, and values inside their cores mean nothing. Any specks or ragged edges where the density is low are numerical noise.

VASP averages an electron's electrostatic energy in the smooth density over a small sphere round each nucleus. Between atoms of one element, a lower energy tends to bind the core electrons more tightly. It isn't a core level, which also feels exchange and correlation, and the true shape of the atom's own shells inside its sphere. So calculated core levels can split by more or less. These are VASP's values in eV, with the atoms in order of atomic number.

```
 average (electrostatic) potential at core
       1 -98.5834       2 -98.5682       3 -98.6038       4 -98.6019       5 -98.5812
       6 -98.5689       7 -98.5976       8 -98.6271       9 -98.6259      10 -98.5979
      11 -57.1905      12 -57.1392      13 -57.1860      14 -57.1391      15 -57.1827
      16 -57.1809
```

| Site | Energy at the core (eV) | Below the element's mean (eV) | Madelung potential of the Bader charges (V) |
| --- | --- | --- | --- |
| Fr1 | -57.191 | +0.02 | -2.98 |
| Fr2 | -57.139 | -0.03 | -3.19 |
| Fr3 | -57.186 | +0.02 | -2.99 |
| Fr4 | -57.139 | -0.03 | -3.19 |
| Fr5 | -57.183 | +0.01 | -2.99 |
| Fr6 | -57.181 | +0.01 | -3.00 |
| Pd1 | -98.583 | -0.01 | -2.07 |
| Pd2 | -98.568 | -0.03 | -1.98 |
| Pd3 | -98.604 | +0.01 | -2.12 |
| Pd4 | -98.602 | +0.01 | -2.12 |
| Pd5 | -98.581 | -0.01 | -2.06 |
| Pd6 | -98.569 | -0.03 | -1.98 |
| Pd7 | -98.598 | 0.00 | -2.58 |
| Pd8 | -98.627 | +0.03 | -2.43 |
| Pd9 | -98.626 | +0.03 | -2.43 |
| Pd10 | -98.598 | 0.00 | -2.59 |

The Madelung potentials are Ewald sums over point charges at the other nuclei. A higher one binds electrons more tightly, but it leaves out the atom's own charge and the shapes of its neighbours, so it need not follow small shifts. Their energy, E = ½ Σ qV, is -0.09 eV per atom with the Bader charges.

## Thermal expansion and heat capacity of polymorph S13

The potential here is PET-MAD (pet-mad-s v1.6.0), an open one that learned r²SCAN and covers these elements. It has no spin–orbit coupling, and no bar covers that. Fr is given a mass of 223.02, and the heat and damage of radioactive decay are left out.

A harmonic crystal doesn't expand. A real one does because its frequencies change with strain, so that straining it can lower the phonons' free energy at the cost of some elastic energy. Two routes are taken. The first expands to first order about the static structure, which gives every direction. The second finds the least of the free energy over several volumes, which also gives the bulk modulus against temperature, but it keeps the static shape of the cell at each volume. Neither includes the change of frequency that the phonons' own amplitudes bring.

### Polymorph S13

The structure (P-1, 16 atoms) was taken from DFT and relaxed again in PET-MAD, since phonons need a structure at rest in the forces that are used. Its volume went from 35.582 to 37.737 Å³ per atom, a change of 6.1%, and the furthest that an atom moved within the cell was 0.942 Å. The conventional cell is then a = 4.552, b = 10.531 and c = 15.264 Å, with α = 57.7°, β = 81.5° and γ = 77.7°.

The force constants come from moving each of the 16 atoms of the primitive cell by ±0.02 Å along three axes, in a supercell of 144 atoms whose shortest repeat is 18.3 Å. On a mesh of 18×10×6 wave vectors, which avoids Γ, the frequencies reach 6.85 THz and average 2.93 THz. The lowest is 0.10 THz, so none is imaginary.

The mesh's modes are spread as follows, per atom of the crystal. Each mode is divided among the elements by their shares of its kinetic energy.

| Frequency (THz) | All | Pd | Fr |
| --- | --- | --- | --- |
| 0.00 to 0.23 | 0.0012 | 0.0005 | 0.0006 |
| 0.23 to 0.46 | 0.0120 | 0.0051 | 0.0070 |
| 0.46 to 0.69 | 0.0485 | 0.0170 | 0.0315 |
| 0.69 to 0.91 | 0.1409 | 0.0297 | 0.1112 |
| 0.91 to 1.14 | 0.2583 | 0.0554 | 0.2030 |
| 1.14 to 1.37 | 0.2723 | 0.0594 | 0.2129 |
| 1.37 to 1.60 | 0.2002 | 0.0489 | 0.1513 |
| 1.60 to 1.83 | 0.1809 | 0.0621 | 0.1188 |
| 1.83 to 2.06 | 0.1816 | 0.0797 | 0.1019 |
| 2.06 to 2.29 | 0.1284 | 0.0613 | 0.0671 |
| 2.29 to 2.51 | 0.0873 | 0.0597 | 0.0275 |
| 2.51 to 2.74 | 0.0925 | 0.0821 | 0.0104 |
| 2.74 to 2.97 | 0.2601 | 0.2040 | 0.0560 |
| 2.97 to 3.20 | 0.0637 | 0.0462 | 0.0174 |
| 3.20 to 3.43 | 0.0797 | 0.0765 | 0.0032 |
| 3.43 to 3.66 | 0.0439 | 0.0423 | 0.0015 |
| 3.66 to 3.88 | 0.0796 | 0.0786 | 0.0011 |
| 3.88 to 4.11 | 0.1146 | 0.1137 | 0.0009 |
| 4.11 to 4.34 | 0.0762 | 0.0757 | 0.0004 |
| 4.34 to 4.57 | 0.0662 | 0.0659 | 0.0003 |
| 4.57 to 4.80 | 0.0686 | 0.0684 | 0.0003 |
| 4.80 to 5.03 | 0.0547 | 0.0546 | 0.0002 |
| 5.03 to 5.26 | 0.0546 | 0.0545 | 0.0001 |
| 5.26 to 5.48 | 0.0106 | 0.0106 | 0.0000 |
| 5.48 to 5.71 | 0.0198 | 0.0197 | 0.0001 |
| 5.71 to 5.94 | 0.0238 | 0.0238 | 0.0001 |
| 5.94 to 6.17 | 0.0625 | 0.0624 | 0.0001 |
| 6.17 to 6.40 | 0.1344 | 0.1343 | 0.0001 |
| 6.40 to 6.63 | 0.0907 | 0.0907 | 0.0000 |
| 6.63 to 6.86 | 0.0921 | 0.0921 | 0.0001 |

#### Heat capacity and entropy

With x = hν/kT, a mode adds k·x²eˣ/(eˣ − 1)² to the heat capacity, k[x/(eˣ − 1) − ln(1 − e⁻ˣ)] to the entropy, and hν/2 + kT ln(1 − e⁻ˣ) to the free energy. These are averaged over the mesh, and given per atom. The mean square frequency is 11.90 THz², which corresponds to a Debye temperature of (h/k)·√(5⟨ν²⟩/3) = 214 K.

| T (K) | Free energy (meV) | Energy (meV) | Entropy (k) | Cv (k) | Cv (J/(g K)) |
| --- | --- | --- | --- | --- | --- |
| 0 | 18.18 | 18.18 | 0.0000 | 0.0000 | 0.0000 |
| 30 | 17.59 | 19.36 | 0.6819 | 1.1178 | 0.0619 |
| 40 | 16.84 | 20.48 | 1.0532 | 1.4669 | 0.0812 |
| 50 | 15.78 | 21.86 | 1.4114 | 1.7425 | 0.0965 |
| 75 | 11.85 | 26.17 | 2.2150 | 2.2091 | 0.1223 |
| 100 | 6.33 | 31.24 | 2.8905 | 2.4758 | 0.1371 |
| 125 | −0.53 | 36.76 | 3.4614 | 2.6337 | 0.1458 |
| 150 | −8.53 | 42.54 | 3.9510 | 2.7322 | 0.1513 |
| 200 | −27.35 | 54.58 | 4.7538 | 2.8409 | 0.1573 |
| 250 | −49.26 | 66.95 | 5.3943 | 2.8955 | 0.1603 |
| 300 | −73.68 | 79.50 | 5.9251 | 2.9263 | 0.1620 |
| 350 | −100.21 | 92.15 | 6.3778 | 2.9453 | 0.1631 |
| 400 | −128.55 | 104.87 | 6.7719 | 2.9579 | 0.1638 |
| 450 | −158.50 | 117.63 | 7.1208 | 2.9666 | 0.1643 |
| 500 | −189.86 | 130.43 | 7.4337 | 2.9728 | 0.1646 |
| 600 | −256.33 | 156.09 | 7.9765 | 2.9810 | 0.1651 |
| 700 | −327.10 | 181.80 | 8.4365 | 2.9860 | 0.1654 |
| 800 | −401.56 | 207.54 | 8.8354 | 2.9892 | 0.1655 |
| 900 | −479.24 | 233.31 | 9.1876 | 2.9915 | 0.1657 |
| 1000 | −559.80 | 259.10 | 9.5029 | 2.9931 | 0.1657 |

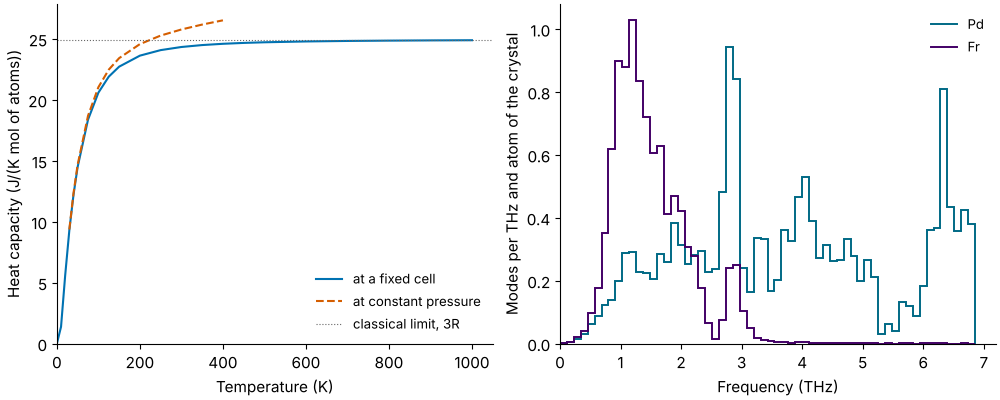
The lattice's heat capacity in S13 (left), and the density of the phonons from which it comes, divided among the elements by their shares of each mode's kinetic energy (right). The curve at constant pressure ends before the strain from warming passes 1.7% in the mean or 3% in one direction.

#### Stiffness

The cell was strained by ±0.6% in each of the six Voigt directions, with shears as engineering strains, and its atoms were relaxed each time. x, y and z are the Cartesian axes in which the conventional cell's unit vectors are a = (1.000, 0.008, 0.004), b = (0.205, 0.971, 0.123), c = (0.141, 0.406, 0.903). Stresses are in GPa, and positive in tension.

| Strain | xx | yy | zz | yz | xz | xy | Energy (meV/atom) | Largest shift (Å) |
| --- | --- | --- | --- | --- | --- | --- | --- | --- |
| +xx | 0.470 | 0.022 | 0.142 | −0.038 | 0.001 | 0.003 | 0.334 | 0.014 |
| −xx | −0.484 | −0.022 | −0.150 | 0.040 | −0.001 | −0.003 | 0.340 | 0.015 |
| +yy | 0.024 | 0.203 | 0.066 | −0.024 | −0.001 | −0.002 | 0.140 | 0.019 |
| −yy | −0.021 | −0.162 | −0.057 | 0.007 | 0.001 | 0.001 | 0.121 | 0.021 |
| +zz | 0.143 | 0.059 | 0.440 | −0.126 | 0.002 | 0.000 | 0.313 | 0.007 |
| −zz | −0.150 | −0.065 | −0.451 | 0.127 | −0.002 | 0.001 | 0.318 | 0.009 |
| +yz | −0.039 | −0.016 | −0.125 | 0.090 | 0.000 | −0.001 | 0.065 | 0.010 |
| −yz | 0.039 | 0.023 | 0.128 | −0.097 | 0.000 | 0.001 | 0.068 | 0.009 |
| +xz | −0.002 | −0.002 | 0.003 | −0.001 | 0.161 | −0.038 | 0.114 | 0.007 |
| −xz | −0.003 | 0.001 | −0.001 | −0.001 | −0.161 | 0.038 | 0.114 | 0.007 |
| +xy | 0.003 | −0.002 | 0.000 | −0.002 | −0.038 | 0.055 | 0.039 | 0.013 |
| −xy | −0.003 | 0.000 | 0.000 | 0.000 | 0.038 | −0.054 | 0.039 | 0.013 |

Each column of the stiffness is the difference between two such stresses over 0.012. So C₁₁ = (0.470 − (−0.484))/0.012 = 79.5 GPa. Making the matrix symmetric and giving it the relaxed structure's symmetry changes no entry by more than 0.4 GPa.

| C (GPa) | xx | yy | zz | yz | xz | xy |
| --- | --- | --- | --- | --- | --- | --- |
| xx | 79.5 | 3.7 | 24.4 | −6.6 | 0.1 | 0.5 |
| yy | 3.7 | 30.4 | 10.3 | −2.9 | −0.2 | −0.2 |
| zz | 24.4 | 10.3 | 74.3 | −21.1 | 0.3 | 0.0 |
| yz | −6.6 | −2.9 | −21.1 | 15.6 | 0.0 | −0.1 |
| xz | 0.1 | −0.2 | 0.3 | 0.0 | 26.8 | −6.3 |
| xy | 0.5 | −0.2 | 0.0 | −0.1 | −6.3 | 9.1 |

Its least eigenvalue is 7.1 GPa, so it resists every strain. Its inverse is the compliance S, and one over the sum of S's upper left nine entries is the static bulk modulus under even pressure, 18.7 GPa.

#### Grüneisen parameters

The force constants were calculated again in each of the twelve strained cells. A mode with eigenvector e and angular frequency ω then has γᵢ = −⟨e|∂D/∂εᵢ|e⟩/(2ω²) = −∂ln ω/∂εᵢ, where D is the dynamical matrix, and its volume parameter is the mean of γ along x, y and z. The optical modes at Γ are these. Modes within 0.005 THz share their mean.

| Mode | THz | Mostly | γ xx | γ yy | γ zz | γ volume |
| --- | --- | --- | --- | --- | --- | --- |
| 4 | 0.77 | Fr 57% | −0.85 | −11.35 | −6.09 | −6.10 |
| 5 | 0.84 | Fr 100% | 1.64 | −1.01 | −6.38 | −1.92 |
| 6 | 0.90 | Fr 89% | 0.96 | 1.46 | −4.22 | −0.60 |
| 7 | 0.91 | Fr 55% | −0.60 | −3.13 | −4.12 | −2.62 |
| 8 | 0.96 | Fr 83% | −1.67 | −15.95 | −4.53 | −7.38 |
| 9 | 0.99 | Fr 99% | 1.30 | 0.68 | −3.60 | −0.54 |
| 10 | 1.02 | Pd 54% | 0.46 | −0.97 | −0.70 | −0.40 |
| 11 | 1.13 | Fr 98% | 1.23 | 3.42 | −3.18 | 0.49 |
| 12 | 1.16 | Fr 59% | 1.84 | −0.13 | −2.57 | −0.29 |
| 13 | 1.21 | Fr 76% | 0.05 | 0.13 | −6.14 | −1.98 |
| 14 | 1.22 | Fr 86% | 1.36 | 2.21 | −3.18 | 0.13 |
| 15 | 1.44 | Fr 94% | 0.80 | −0.08 | −3.68 | −0.99 |
| 16 | 1.55 | Pd 54% | −1.36 | −0.71 | −5.10 | −2.39 |
| 17 | 1.60 | Fr 91% | 0.57 | 3.41 | −9.02 | −1.68 |
| 18 | 1.63 | Fr 98% | 0.65 | 3.25 | −7.22 | −1.11 |
| 19 | 1.90 | Pd 80% | −1.14 | 0.74 | −1.03 | −0.48 |
| 20 | 1.95 | Pd 74% | −0.96 | −0.75 | −2.05 | −1.25 |
| 21 | 2.07 | Pd 54% | −0.12 | 0.93 | 0.30 | 0.37 |
| 22 | 2.12 | Fr 72% | 0.91 | −2.67 | −2.19 | −1.32 |
| 23 | 2.15 | Pd 97% | 3.25 | −0.23 | −0.87 | 0.72 |
| 24 | 2.23 | Pd 99% | 3.20 | −0.54 | −0.48 | 0.73 |
| 25 | 2.34 | Fr 58% | 0.07 | −0.18 | −0.88 | −0.33 |
| 26 | 2.47 | Fr 83% | 0.11 | 0.11 | −0.29 | −0.02 |
| 27 | 2.77 | Pd 78% | −0.03 | 0.81 | −0.23 | 0.18 |
| 28 | 2.81 | Pd 89% | 0.27 | 0.40 | −0.15 | 0.17 |
| 29 | 2.88 | Pd 70% | −0.81 | 1.15 | −0.57 | −0.07 |
| 30 | 2.89 | Pd 68% | −0.69 | 1.46 | −0.45 | 0.11 |
| 31 | 2.96 | Pd 65% | −0.31 | 0.98 | −0.60 | 0.02 |
| 32 | 3.26 | Pd 93% | 0.65 | 0.70 | 0.01 | 0.45 |
| 33 | 3.76 | Pd 100% | 3.87 | −0.22 | −0.59 | 1.02 |
| 34 | 3.93 | Pd 98% | 1.24 | 0.43 | 3.07 | 1.58 |
| 35 | 3.97 | Pd 100% | 4.08 | −0.04 | 0.72 | 1.59 |
| 36 | 3.98 | Pd 99% | 2.79 | 0.37 | 1.74 | 1.63 |
| 37 | 3.99 | Pd 96% | 0.28 | 0.99 | 3.58 | 1.62 |
| 38 | 4.81 | Pd 100% | 1.33 | 0.33 | 3.02 | 1.56 |
| 39 | 4.84 | Pd 100% | 1.60 | 0.36 | 2.91 | 1.62 |
| 40 | 5.03 | Pd 100% | 4.39 | −0.24 | −0.13 | 1.34 |
| 41 | 5.14 | Pd 100% | 3.97 | 0.04 | 0.36 | 1.46 |
| 42 | 5.96 | Pd 100% | 0.42 | 0.43 | 4.62 | 1.82 |
| 43 | 6.10 | Pd 100% | 0.86 | 0.77 | 4.41 | 2.01 |
| 44 | 6.27 | Pd 100% | 0.95 | 0.55 | 4.22 | 1.91 |
| 45 | 6.29 | Pd 100% | 1.12 | 0.76 | 4.31 | 2.06 |
| 46 | 6.37 | Pd 100% | 4.39 | −0.06 | 1.35 | 1.89 |
| 47 | 6.48 | Pd 100% | 4.00 | 0.05 | 1.51 | 1.85 |
| 48 | 6.76 | Pd 100% | 3.79 | −0.01 | 1.47 | 1.75 |

Over the whole mesh, with the branches numbered by frequency at each wave vector:

| Branch | Range (THz) | Mean γ | Its standard deviation | Heat capacity at 300 K (k) | Mostly |
| --- | --- | --- | --- | --- | --- |
| 1 | 0.10 to 0.94 | −3.19 | 1.62 | 0.997 | Fr 64% |
| 2 | 0.14 to 1.01 | −2.03 | 1.08 | 0.999 | Fr 79% |
| 3 | 0.23 to 1.04 | −3.05 | 2.23 | 0.998 | Fr 74% |
| 4 | 0.66 to 1.11 | −2.15 | 1.58 | 0.998 | Fr 77% |
| 5 | 0.78 to 1.15 | −2.21 | 1.24 | 0.998 | Fr 79% |
| 6 | 0.81 to 1.17 | −3.19 | 1.75 | 0.998 | Fr 72% |
| 7 | 0.87 to 1.25 | −1.57 | 1.23 | 0.997 | Fr 85% |
| 8 | 0.92 to 1.28 | −1.58 | 1.14 | 0.997 | Fr 86% |
| 9 | 0.96 to 1.34 | −1.62 | 1.43 | 0.997 | Fr 82% |
| 10 | 1.04 to 1.38 | −1.39 | 1.37 | 0.997 | Fr 79% |
| 11 | 1.10 to 1.43 | −0.85 | 0.88 | 0.996 | Fr 80% |
| 12 | 1.18 to 1.52 | −0.79 | 0.72 | 0.996 | Fr 77% |
| 13 | 1.21 to 1.57 | −0.90 | 0.64 | 0.996 | Fr 79% |
| 14 | 1.23 to 1.60 | −0.70 | 0.62 | 0.995 | Fr 77% |
| 15 | 1.33 to 1.64 | −1.04 | 0.74 | 0.995 | Fr 70% |
| 16 | 1.44 to 1.68 | −0.99 | 0.66 | 0.994 | Fr 62% |
| 17 | 1.60 to 1.83 | −0.68 | 0.67 | 0.994 | Fr 65% |
| 18 | 1.63 to 1.89 | −0.85 | 0.91 | 0.993 | Fr 62% |
| 19 | 1.74 to 2.00 | −0.47 | 0.83 | 0.992 | Fr 61% |
| 20 | 1.81 to 2.11 | −0.37 | 0.65 | 0.992 | Fr 54% |
| 21 | 1.90 to 2.20 | −0.16 | 0.48 | 0.991 | Fr 60% |
| 22 | 1.95 to 2.29 | 0.19 | 0.36 | 0.990 | Fr 51% |
| 23 | 2.03 to 2.74 | 0.41 | 0.43 | 0.989 | Pd 66% |
| 24 | 2.15 to 2.76 | 0.31 | 0.43 | 0.987 | Pd 70% |
| 25 | 2.20 to 2.79 | 0.14 | 0.38 | 0.986 | Pd 75% |
| 26 | 2.34 to 2.81 | 0.24 | 0.34 | 0.985 | Pd 82% |
| 27 | 2.57 to 2.85 | 0.18 | 0.30 | 0.984 | Pd 86% |
| 28 | 2.78 to 2.88 | −0.02 | 0.18 | 0.983 | Pd 80% |
| 29 | 2.84 to 2.96 | −0.08 | 0.28 | 0.982 | Pd 78% |
| 30 | 2.88 to 3.10 | 0.19 | 0.44 | 0.982 | Pd 74% |
| 31 | 2.89 to 3.32 | 0.65 | 0.60 | 0.980 | Pd 76% |
| 32 | 3.18 to 3.49 | 1.04 | 0.39 | 0.977 | Pd 96% |
| 33 | 3.32 to 3.80 | 1.41 | 0.26 | 0.973 | Pd 98% |
| 34 | 3.39 to 3.94 | 1.43 | 0.30 | 0.971 | Pd 97% |
| 35 | 3.82 to 4.19 | 1.58 | 0.09 | 0.967 | Pd 99% |
| 36 | 3.92 to 4.36 | 1.59 | 0.08 | 0.965 | Pd 99% |
| 37 | 3.99 to 4.48 | 1.61 | 0.10 | 0.963 | Pd 99% |
| 38 | 4.06 to 4.80 | 1.62 | 0.11 | 0.960 | Pd 100% |
| 39 | 4.35 to 4.94 | 1.62 | 0.10 | 0.955 | Pd 100% |
| 40 | 4.44 to 5.21 | 1.61 | 0.08 | 0.952 | Pd 100% |
| 41 | 4.67 to 5.31 | 1.57 | 0.12 | 0.947 | Pd 100% |
| 42 | 5.18 to 5.99 | 1.81 | 0.09 | 0.934 | Pd 100% |
| 43 | 5.95 to 6.25 | 1.91 | 0.06 | 0.924 | Pd 100% |
| 44 | 5.96 to 6.34 | 1.90 | 0.04 | 0.921 | Pd 100% |
| 45 | 6.29 to 6.60 | 1.94 | 0.04 | 0.917 | Pd 100% |
| 46 | 6.35 to 6.60 | 1.89 | 0.02 | 0.916 | Pd 100% |
| 47 | 6.48 to 6.83 | 1.87 | 0.02 | 0.911 | Pd 100% |
| 48 | 6.67 to 6.85 | 1.86 | 0.05 | 0.908 | Pd 100% |

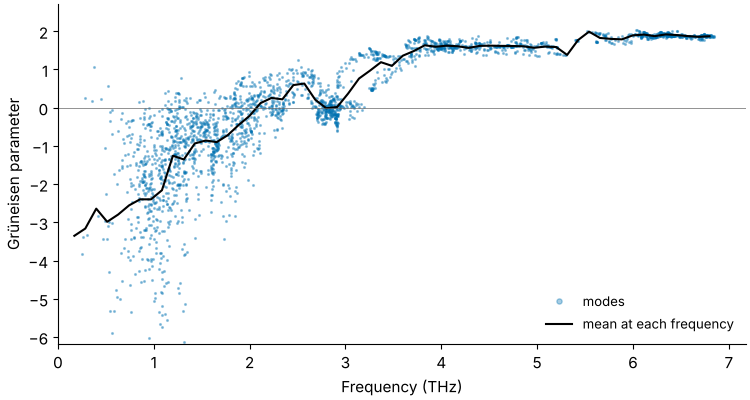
The volume Grüneisen parameters of 2,500 modes of S13 picked at random from the mesh, of which 19 lie outside the plot. A positive one softens as the crystal swells. Modes with a negative one hold 47.6% of the heat capacity at 300 K.

#### Expansion to first order

Warming at a fixed cell builds up a thermal pressure, positive in compression, whose slope with temperature is Σ c·γᵢ/V over the modes, where c is a mode's heat capacity. Letting the cell yield turns that into α = S·Σ c·γ/V. At 300 K, Cv = 2.9263 k per atom and V = 37.737 Å³ per atom, so Cv/V = 1.0706 MPa/K.

| Direction | γ, weighted by heat capacity | Thermal pressure's slope (MPa/K) | α (10⁻⁶/K) |
| --- | --- | --- | --- |
| xx | 1.070 | 1.145 | 19.96 |
| yy | −0.204 | −0.218 | −3.12 |
| zz | −0.923 | −0.988 | 17.93 |
| yz | 1.451 | 1.553 | 131.55 |
| xz | 0.053 | 0.057 | −0.34 |
| xy | −0.079 | −0.085 | −8.68 |

The first three add up to a volume coefficient of 34.8×10⁻⁶/K, and the shears are engineering strains. The tensor's principal values are −59.3, 19.9, 74.2×10⁻⁶/K. Zero-point motion alone swells the static cell by 0.32% in volume. The heat capacity at constant pressure adds T·V·α·C·α, which is 0.1729 k per atom at 300 K.

| T (K) | γ = αBV/Cv | α along a (10⁻⁶/K) | along b | along c | α volume | Volume over the static one (%) | Cp (J/(K mol of atoms)) |
| --- | --- | --- | --- | --- | --- | --- | --- |
| 30 | 0.336 | 7.74 | 3.42 | 35.86 | 7.32 | 0.323 | 9.363 |
| 40 | 0.425 | 9.77 | 6.14 | 43.25 | 12.18 | 0.333 | 12.321 |
| 50 | 0.476 | 11.45 | 7.92 | 48.00 | 16.20 | 0.347 | 14.670 |
| 75 | 0.540 | 14.56 | 10.17 | 54.48 | 23.31 | 0.397 | 18.686 |
| 100 | 0.569 | 16.47 | 11.08 | 57.57 | 27.51 | 0.461 | 21.032 |
| 125 | 0.584 | 17.65 | 11.53 | 59.26 | 30.04 | 0.534 | 22.473 |
| 150 | 0.593 | 18.40 | 11.77 | 60.27 | 31.62 | 0.611 | 23.417 |
| 200 | 0.602 | 19.23 | 12.02 | 61.35 | 33.38 | 0.774 | 24.568 |
| 250 | 0.606 | 19.65 | 12.13 | 61.88 | 34.27 | 0.943 | 25.267 |
| 300 | 0.608 | 19.89 | 12.19 | 62.18 | 34.77 | 1.116 | 25.768 |
| 350 | 0.610 | 20.04 | 12.23 | 62.36 | 35.08 | 1.291 | 26.170 |
| 400 | 0.611 | 20.14 | 12.25 | 62.48 | 35.28 | 1.467 | 26.518 |

Under 30 K the mesh is too coarse for the few modes that count. By 450 K the strain from warming has passed 1.7% in the mean or 3% in one direction, and a theory of first order gives no value.

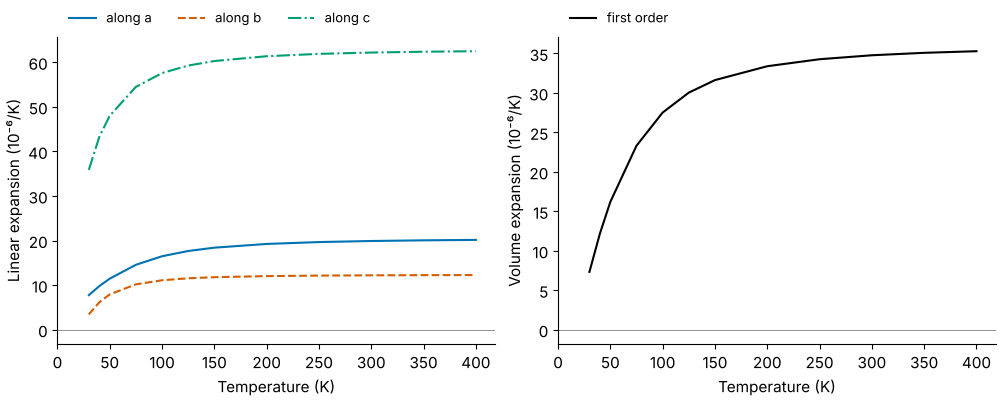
The coefficients of thermal expansion of S13, along the conventional cell's axes to first order (left) and of its volume (right). The first-order curves end before the strain from warming passes 1.7% in the mean or 3% in one direction.

#### The quasi-harmonic approximation over volume

At each of these volumes the cell's shape and the atoms were relaxed in the static potential, and the phonons were calculated again. Energies are in meV per atom, the static one being measured from the static minimum.

| Change (%) | Volume (Å³/atom) | Static energy | Static pressure (GPa) | Lowest mode (THz) | Mean (THz) | Phonons' free energy at 0 K | 300 K | 600 K | 900 K | In the fit |
| --- | --- | --- | --- | --- | --- | --- | --- | --- | --- | --- |
| −3.5 | 36.417 | 0.36 | 0.116 | 0.09 | 2.921 | 18.12 | −75.28 | −259.55 | −484.07 | no |
| −2.0 | 36.983 | 0.87 | 0.355 | 0.08 | 2.952 | 18.31 | −73.88 | −256.76 | −479.89 | no |
| −1.0 | 37.360 | 0.22 | 0.187 | 0.10 | 2.948 | 18.29 | −73.42 | −255.85 | −478.52 | no |
| 0.0 | 37.737 | 0.00 | 0.000 | 0.10 | 2.931 | 18.18 | −73.68 | −256.33 | −479.24 | no |
| 1.0 | 38.115 | 0.23 | −0.202 | 0.10 | 2.912 | 18.06 | −73.92 | −256.80 | −479.94 | no |
| 2.0 | 38.492 | 0.97 | −0.421 | 0.10 | 2.875 | 17.83 | −75.23 | −259.37 | −483.79 | no |
| 3.5 | 39.058 | 1.86 | −0.440 | 0.06 | 2.837 | 17.60 | −77.24 | −263.38 | −489.78 | no |
| 5.0 | 39.624 | 3.17 | −0.245 | 0.08 | 2.840 | 17.62 | −77.93 | −264.77 | −491.87 | no |
| 7.0 | 40.379 | 4.73 | −0.382 | 0.05 | 2.772 | 17.20 | −81.59 | −272.04 | −502.76 | no |
| 9.5 | 41.322 | 5.10 | −0.375 | 0.05 | 2.732 | 16.95 | −83.71 | −276.25 | −509.07 | no |

Modes that are imaginary or under 0.1 THz are left out of the sums, and take their entropy with them. So the fit uses the longest run of volumes round the static one in which a real lowest mode keeps a third of its frequency, the share that is left out changes by under 0.05%, the cell relaxed, and the results lie on smooth curves.

Fewer than five volumes remain, or the least free energy lies outside them even at 0 K, so this route gives no value.

#### Error bars

The first-order calculation was repeated with a supercell of 80 atoms, a mesh of 14×6×4 and strains of ±1.0%. Its lowest mode is 0.15 THz. At 300 K the two runs give the following.

| Run | α along a (10⁻⁶/K) | along b | along c | α volume | γ = αBV/Cv | Static B (GPa) | Cp (J/(K mol of atoms)) | Entropy (J/(K mol of atoms)) |
| --- | --- | --- | --- | --- | --- | --- | --- | --- |
| Main | 19.89 | 12.19 | 62.18 | 34.77 | 0.61 | 18.74 | 25.77 | 49.26 |
| Repeated | 19.48 | 35.74 | 47.64 | 52.18 | 0.83 | 17.12 | 25.48 | 49.28 |

The potential was tested against r²SCAN+rVV10 in a cell of 16 atoms of S13, at rest and with every atom moved at random by about 0.06 Å along each axis, one way and then the opposite way. The part of the forces that changes sign is harmonic, and the part that keeps its sign is anharmonic.

| Part | DFT's rms force (eV/Å) | The potential's over DFT's, by least squares | Rms miss |
| --- | --- | --- | --- |
| Harmonic | 0.3818 | 1.10 | 14% |
| Anharmonic | 0.0623 | 1.05 | 20% |

Scaling each set of constants to match DFT gives a further row. The expansion goes as the cubic constants over the square of the harmonic ones, γ as their plain ratio, B as the harmonic ones, and the entropy as −1.5R times their logarithm.

| Value | Source | Arithmetic | Change |
| --- | --- | --- | --- |
| Volume expansion, first order (10⁻⁶/K) | supercell, mesh and strain | 52.18 − 34.77 | 17.41 |
| Volume expansion, first order (10⁻⁶/K) | the potential against DFT | 34.77 × (1.10²/1.05 − 1) | 5.30 |
| Grüneisen parameter, αBV/Cv | supercell, mesh and strain | 0.83 − 0.61 | 0.22 |
| Grüneisen parameter, αBV/Cv | the potential against DFT | 0.61 × (1.10/1.05 − 1) | 0.03 |
| Cp (J/(K mol of atoms)) | supercell, mesh and strain | 25.48 − 25.77 | −0.29 |
| Cp (J/(K mol of atoms)) | the expansion's bar | 2 × 18.20/153.44 × 1.44, which is Cp − Cv; 153.44 is the sum of the principal expansions without their signs | 0.34 |
| Vibrational entropy (J/(K mol of atoms)) | supercell, mesh and strain | 49.28 − 49.26 | 0.02 |
| Vibrational entropy (J/(K mol of atoms)) | the potential against DFT | 1.5R × ln 1.10 | 1.19 |
| Static bulk modulus (GPa) | supercell, mesh and strain | 17.12 − 18.74 | −1.62 |
| Static bulk modulus (GPa) | the potential against DFT | 18.74 × (1/1.10 − 1) | −1.70 |

A value's bar is the root of the sum of the squares of its changes, and at least one in the last place that is printed.

### The polymorph's values

| At 300 K | Value | Error bar | The bar covers |
| --- | --- | --- | --- |
| Volume expansion, first order (10⁻⁶/K) | 34.8 | ±18.2 | supercell, mesh and strain; the potential against DFT |
| Grüneisen parameter, αBV/Cv | 0.61 | ±0.22 | supercell, mesh and strain; the potential against DFT |
| Cp (J/(K mol of atoms)) | 25.77 | ±0.45 | supercell, mesh and strain; the expansion's bar |
| Vibrational entropy (J/(K mol of atoms)) | 49.26 | ±1.19 | supercell, mesh and strain; the potential against DFT |
| Static bulk modulus (GPa) | 18.7 | ±2.3 | supercell, mesh and strain; the potential against DFT |
| Cp (J/(g K)) | 0.172 | ±0.003 | supercell, mesh and strain; the expansion's bar |
| Debye temperature of the hot limit, from the mean square frequency (K) | 214 | not calculated | nothing |

The linear expansion of S13 at 300 K, to first order and in 10⁻⁶/K, is:

| Run | Along a | Along b | Along c | Least principal value | Middle | Greatest |
| --- | --- | --- | --- | --- | --- | --- |
| Main | 19.9 | 12.2 | 62.2 | −59.3 | 19.9 | 74.2 |
| Repeated with other settings | 19.5 | 35.7 | 47.6 | −36.4 | 19.4 | 69.1 |

As a test, six supercells were drawn from the harmonic phonons' own distribution of displacements, with zero-point motion. This is the rms force that the harmonic constants miss in them, as a share of the whole, at the first of 100, 300 and 600 K where it passes 40%. A large share need not shift an element's mean frequency much.

| T (K) | All atoms of S13 | Pd | Fr |
| --- | --- | --- | --- |
| 300 | 27% | 24% | 47% |

No bar covers anharmonicity beyond the quasi-harmonic level or the functional's error. The test against DFT enters only as overall ratios of the forces in a fixed cell, and strains nothing, so the potential's error can be far over these bars, most of all in the bulk modulus. For S13 the route over volume gave too little to compare with, so the expansion's bar lacks the two theories' difference, which may be its largest part. For these phonons DFT's structure of S13 was relaxed afresh in PET-MAD, which changed it by 6.1% in volume and up to 0.94 Å in an atom's place. The phonons are those of the result, which can differ from the search's structure too. As relaxed in the potential, S13 has only the symmetry P1 within the tolerance used, so tensors' entries that DFT's P-1 forbids, and small differences between its equal sites, shouldn't be trusted. This potential isn't exactly invariant under rotation, so that need not be a real distortion. For Fr in S13 47% of the rms force isn't harmonic at 300 K, so that element's motion is rough from there. Values above room temperature assume that the phase survives. The electrons' heat capacity is left out.

Relaxed in PET-MAD, S13 has the same structure as S116, with no atom over 0.03 Å from its counterpart. So these values are that one structure's, and can't tell those polymorphs apart.

## Thermal conductivity of the lattice of polymorph S13

The potential here is PET-MAD (pet-mad-s v1.6.0), an open one that learned r²SCAN and covers these elements. It has no spin–orbit coupling, and no bar covers that. Fr is given a mass of 223.02, and the heat and damage of radioactive decay are left out.

Phonons carry heat in two ways. Each mode travels as a particle until it is scattered, which gives κ = Σ c·v·v·τ/V from its heat capacity c, group velocity v and lifetime τ. Where branches lie closer together than their widths, heat also passes between them like a wave. That second part, the coherence, comes from the terms of the Green–Kubo formula that join two different branches at one wave vector, each weighted by a Lorentzian of their difference in frequency with the sum of their widths. It is negligible in simple crystals, but its share grows with temperature, and it can dominate in large or soft cells. Both need the modes' widths, and so the cubic part of the energy.

### Polymorph S13

The structure (16 atoms in the primitive cell) is at rest in the potential, and its harmonic constants come from a supercell of 144 atoms.

#### How anharmonic it is

Six supercells were drawn at each temperature from the harmonic phonons' own distribution of displacements, with zero-point motion and without modes under 0.3 THz. The measure is the rms of the force that the harmonic constants miss, over the rms of the whole force. Perturbation theory is taken here to be rough where that passes 0.4.

| T (K) | All atoms | Pd | Fr |
| --- | --- | --- | --- |
| 100 | 0.183 | 0.159 | 0.342 |
| 300 | 0.275 | 0.240 | 0.472 |
| 600 | 0.399 | 0.374 | 0.577 |

#### Third-order force constants

Each atom of the primitive cell was moved by ±0.03 Å along each axis, together with each atom within 6.74 Å of it, in a supercell of 80 atoms. That took 18,216 supercells. From the force F on a third atom, Φ = −[F(+,+) − F(+,−) − F(−,+) + F(−,−)]/(4h²), where h is the step. The constants were kept for the 9,238 ordered sets of three atoms, the first in the primitive cell, that all lie within that range of one another. They should not depend on the order of the three, and averaging over the orders changed them by 1.47%. They should also sum to zero over any one atom, since moving the whole crystal costs nothing. The cut-off breaks that rule slightly, and restoring it changed them by 2.35%.

#### Widths

A mode decays into two others, or merges with one, at a rate given by the golden rule, and its width is that rate over 2π. The sum runs over a mesh of 450 wave vectors, of which 226 are distinct, with tetrahedra for the conservation of energy. Natural isotopes add a width that doesn't depend on temperature. Widths here are full widths in THz, and a lifetime is τ = 1/(2π × width). These are the optical modes at Γ. The rule fails for a mode that is wider than its frequency, and overstates the isotopes' width in a flat branch.

| Mode | THz | Width at 100 K | 300 K | 600 K | From isotopes | Lifetime at 300 K (ps) |
| --- | --- | --- | --- | --- | --- | --- |
| 4 | 0.77 | 0.0234 | 0.0727 | 0.1458 | 0.0000 | 2.19 |
| 5 | 0.84 | 0.0211 | 0.0653 | 0.1310 | 0.0000 | 2.44 |
| 6 | 0.90 | 0.0137 | 0.0425 | 0.0853 | 0.0000 | 3.74 |
| 7 | 0.91 | 0.0235 | 0.0731 | 0.1468 | 0.0001 | 2.17 |
| 8 | 0.96 | 0.1104 | 0.3425 | 0.6872 | 0.0000 | 0.465 |
| 9 | 0.99 | 0.0154 | 0.0476 | 0.0956 | 0.0000 | 3.34 |
| 10 | 1.02 | 0.0092 | 0.0289 | 0.0581 | 0.0000 | 5.50 |
| 11 | 1.13 | 0.0150 | 0.0463 | 0.0929 | 0.0000 | 3.44 |
| 12 | 1.16 | 0.0080 | 0.0250 | 0.0502 | 0.0000 | 6.36 |
| 13 | 1.21 | 0.0181 | 0.0559 | 0.1121 | 0.0001 | 2.84 |
| 14 | 1.22 | 0.0125 | 0.0390 | 0.0782 | 0.0000 | 4.09 |
| 15 | 1.44 | 0.0202 | 0.0619 | 0.1240 | 0.0000 | 2.57 |
| 16 | 1.55 | 0.0488 | 0.1481 | 0.2966 | 0.0003 | 1.07 |
| 17 | 1.60 | 0.0430 | 0.1290 | 0.2579 | 0.0001 | 1.23 |
| 18 | 1.63 | 0.0605 | 0.1807 | 0.3612 | 0.0000 | 0.881 |
| 19 | 1.90 | 0.0170 | 0.0570 | 0.1155 | 0.0014 | 2.72 |
| 20 | 1.95 | 0.0825 | 0.2523 | 0.5057 | 0.0007 | 0.629 |
| 21 | 2.07 | 0.0285 | 0.0878 | 0.1762 | 0.0006 | 1.80 |
| 22 | 2.12 | 0.1407 | 0.4197 | 0.8390 | 0.0002 | 0.379 |
| 23 | 2.15 | 0.0268 | 0.0968 | 0.1975 | 0.0002 | 1.64 |
| 24 | 2.23 | 0.0250 | 0.0890 | 0.1813 | 0.0003 | 1.78 |
| 25 | 2.34 | 0.0388 | 0.1167 | 0.2335 | 0.0008 | 1.35 |
| 26 | 2.47 | 0.1113 | 0.3285 | 0.6560 | 0.0001 | 0.484 |
| 27 | 2.77 | 0.0243 | 0.0774 | 0.1559 | 0.0022 | 2.00 |
| 28 | 2.81 | 0.0339 | 0.1072 | 0.2156 | 0.0066 | 1.40 |
| 29 | 2.88 | 0.0175 | 0.0538 | 0.1079 | 0.0037 | 2.77 |
| 30 | 2.89 | 0.0239 | 0.0731 | 0.1465 | 0.0075 | 1.98 |
| 31 | 2.96 | 0.0254 | 0.0771 | 0.1545 | 0.0029 | 1.99 |
| 32 | 3.26 | 0.0211 | 0.0644 | 0.1291 | 0.0060 | 2.26 |
| 33 | 3.76 | 0.0345 | 0.1089 | 0.2192 | 0.0044 | 1.40 |
| 34 | 3.93 | 0.0355 | 0.1085 | 0.2176 | 0.0023 | 1.44 |
| 35 | 3.97 | 0.0300 | 0.0985 | 0.1989 | 0.0033 | 1.56 |
| 36 | 3.98 | 0.0371 | 0.1208 | 0.2439 | 0.0028 | 1.29 |
| 37 | 3.99 | 0.0447 | 0.1352 | 0.2707 | 0.0022 | 1.16 |
| 38 | 4.81 | 0.0399 | 0.1221 | 0.2450 | 0.0035 | 1.27 |
| 39 | 4.84 | 0.0401 | 0.1232 | 0.2472 | 0.0045 | 1.25 |
| 40 | 5.03 | 0.0406 | 0.1198 | 0.2394 | 0.0040 | 1.29 |
| 41 | 5.14 | 0.0473 | 0.1386 | 0.2767 | 0.0034 | 1.12 |
| 42 | 5.96 | 0.0481 | 0.1294 | 0.2560 | 0.0027 | 1.20 |
| 43 | 6.10 | 0.0506 | 0.1350 | 0.2667 | 0.0146 | 1.06 |
| 44 | 6.27 | 0.0524 | 0.1384 | 0.2730 | 0.0023 | 1.13 |
| 45 | 6.29 | 0.0545 | 0.1442 | 0.2847 | 0.0217 | 0.959 |
| 46 | 6.37 | 0.0779 | 0.2040 | 0.4022 | 0.0240 | 0.698 |
| 47 | 6.48 | 0.1298 | 0.3369 | 0.6636 | 0.0034 | 0.468 |
| 48 | 6.76 | 0.0648 | 0.1677 | 0.3302 | 0.0074 | 0.909 |

Over the whole mesh at 300 K, with the branches numbered by frequency and the means weighted by heat capacity:

| Branch | Mean THz | Heat capacity (kJ/(m³ K)) | Mean speed (km/s) | Mean width (THz) | Particle conductivity (mW/(m K)) |
| --- | --- | --- | --- | --- | --- |
| 1 | 0.65 | 22.8 | 0.669 | 0.0504 | 22.9 |
| 2 | 0.77 | 22.8 | 0.664 | 0.0672 | 20.5 |
| 3 | 0.85 | 22.8 | 0.629 | 0.0927 | 24.1 |
| 4 | 0.93 | 22.8 | 0.477 | 0.0715 | 6.8 |
| 5 | 1.00 | 22.8 | 0.441 | 0.0738 | 5.4 |
| 6 | 1.04 | 22.8 | 0.343 | 0.0892 | 2.6 |
| 7 | 1.10 | 22.8 | 0.357 | 0.0636 | 3.8 |
| 8 | 1.14 | 22.8 | 0.379 | 0.0656 | 4.0 |
| 9 | 1.19 | 22.8 | 0.392 | 0.0628 | 4.7 |
| 10 | 1.24 | 22.8 | 0.353 | 0.0541 | 4.9 |
| 11 | 1.30 | 22.8 | 0.336 | 0.0426 | 4.5 |
| 12 | 1.35 | 22.8 | 0.372 | 0.0435 | 5.3 |
| 13 | 1.41 | 22.8 | 0.384 | 0.0530 | 4.6 |
| 14 | 1.46 | 22.8 | 0.415 | 0.0627 | 5.5 |
| 15 | 1.54 | 22.8 | 0.423 | 0.1023 | 8.0 |
| 16 | 1.62 | 22.7 | 0.357 | 0.1089 | 5.8 |
| 17 | 1.71 | 22.7 | 0.394 | 0.1527 | 3.7 |
| 18 | 1.79 | 22.7 | 0.455 | 0.2167 | 5.0 |
| 19 | 1.88 | 22.7 | 0.358 | 0.2149 | 2.3 |
| 20 | 1.96 | 22.7 | 0.402 | 0.1790 | 2.6 |
| 21 | 2.04 | 22.7 | 0.506 | 0.2051 | 4.9 |
| 22 | 2.15 | 22.6 | 0.475 | 0.1660 | 3.9 |
| 23 | 2.32 | 22.6 | 0.795 | 0.1331 | 11.4 |
| 24 | 2.46 | 22.6 | 0.645 | 0.1178 | 7.8 |
| 25 | 2.54 | 22.6 | 0.652 | 0.1182 | 6.9 |
| 26 | 2.63 | 22.5 | 0.647 | 0.1153 | 8.7 |
| 27 | 2.76 | 22.5 | 0.424 | 0.0922 | 4.4 |
| 28 | 2.83 | 22.5 | 0.223 | 0.0956 | 0.9 |
| 29 | 2.89 | 22.5 | 0.208 | 0.1034 | 0.8 |
| 30 | 2.95 | 22.4 | 0.465 | 0.1019 | 4.5 |
| 31 | 3.10 | 22.4 | 0.781 | 0.1146 | 10.5 |
| 32 | 3.32 | 22.3 | 0.578 | 0.0866 | 6.5 |
| 33 | 3.60 | 22.2 | 0.955 | 0.1081 | 12.8 |
| 34 | 3.73 | 22.2 | 1.044 | 0.1099 | 15.2 |
| 35 | 3.96 | 22.1 | 1.016 | 0.1251 | 12.9 |
| 36 | 4.10 | 22.1 | 1.201 | 0.1151 | 18.2 |
| 37 | 4.22 | 22.0 | 1.243 | 0.1200 | 19.6 |
| 38 | 4.41 | 21.9 | 1.089 | 0.1266 | 13.7 |
| 39 | 4.64 | 21.8 | 1.424 | 0.1230 | 20.7 |
| 40 | 4.83 | 21.8 | 1.167 | 0.1275 | 14.5 |
| 41 | 5.05 | 21.7 | 0.971 | 0.1357 | 10.1 |
| 42 | 5.65 | 21.4 | 1.226 | 0.1460 | 14.3 |
| 43 | 6.12 | 21.1 | 0.467 | 0.1640 | 1.8 |
| 44 | 6.24 | 21.1 | 0.429 | 0.1809 | 1.8 |
| 45 | 6.38 | 21.0 | 0.419 | 0.2118 | 1.4 |
| 46 | 6.43 | 21.0 | 0.413 | 0.2255 | 1.1 |
| 47 | 6.64 | 20.8 | 0.409 | 0.2642 | 0.8 |
| 48 | 6.75 | 20.8 | 0.234 | 0.2564 | 0.3 |

The heat capacity comes to 1.07 MJ/(m³ K), and the last column to 0.378 W/(m K). The mean mode moves at 0.60 km/s and has a width of 0.12 THz, against a mean spacing between branches of 6.85/48 = 0.14 THz. Weighted by the particle conductivity, the median speed is 1.29 km/s, the median lifetime 1.6 ps and the median mean free path 2.3 nm.

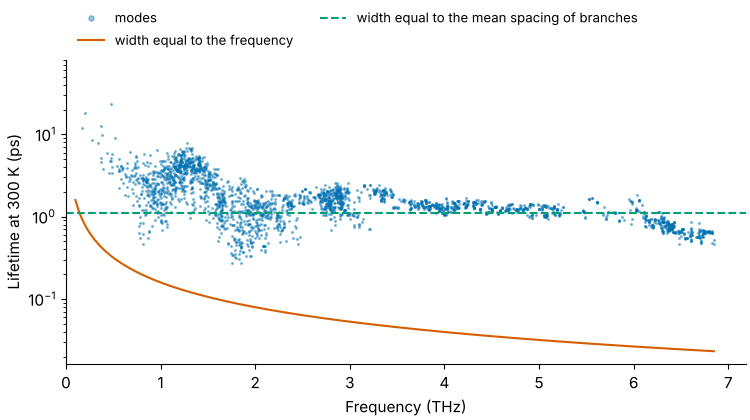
The lifetimes at 300 K of 2,500 modes of S13, picked at random from the mesh's distinct wave vectors. Modes below the dashed line overlap their neighbours, as do some above it where branches crowd. Below the solid line a mode would hardly oscillate, and none of those drawn lies there.

#### The conductivity

Conductivities are in W/(m K). x, y and z are the Cartesian axes in which the conventional cell's unit vectors are a = (1.000, 0.008, 0.004), b = (0.205, 0.971, 0.123), c = (0.141, 0.406, 0.903).

| T (K) | xx | yy | zz | yz | xz | xy | Mean as particles | Mean between branches | Mean in total | Width ÷ frequency, capped at 100%, mean by heat capacity |
| --- | --- | --- | --- | --- | --- | --- | --- | --- | --- | --- |
| 50 | 2.495 | 0.641 | 1.675 | −0.422 | −0.005 | −0.005 | 1.542 | 0.062 | 1.604 | 0.9% |
| 100 | 1.659 | 0.401 | 1.293 | −0.355 | −0.002 | 0.001 | 0.995 | 0.122 | 1.118 | 1.8% |
| 150 | 1.242 | 0.309 | 1.028 | −0.287 | −0.001 | 0.002 | 0.715 | 0.145 | 0.859 | 2.6% |
| 200 | 1.002 | 0.260 | 0.857 | −0.240 | −0.001 | 0.001 | 0.552 | 0.154 | 0.706 | 3.5% |
| 300 | 0.741 | 0.208 | 0.658 | −0.183 | 0.000 | 0.001 | 0.378 | 0.158 | 0.536 | 5.2% |
| 400 | 0.602 | 0.181 | 0.546 | −0.150 | 0.000 | 0.001 | 0.286 | 0.157 | 0.443 | 6.9% |
| 500 | 0.515 | 0.164 | 0.474 | −0.128 | 0.000 | 0.001 | 0.230 | 0.155 | 0.385 | 8.6% |
| 600 | 0.455 | 0.153 | 0.424 | −0.113 | 0.000 | 0.001 | 0.192 | 0.152 | 0.344 | 10.3% |
| 750 | 0.393 | 0.140 | 0.371 | −0.096 | 0.000 | 0.000 | 0.154 | 0.147 | 0.302 | 12.8% |
| 900 | 0.351 | 0.132 | 0.334 | −0.085 | 0.000 | 0.000 | 0.129 | 0.144 | 0.272 | 15.4% |

At 300 K the principal values are 0.143, 0.723 and 0.741, and the terms between branches give 30% of the mean. From 300 to 600 K the mean goes as T to the power −0.64, where particles with a classical heat capacity would give −1. The value at 50 K hangs on few modes, and is the least sure.

With the heat capacity C, the mean conductivity gives the diffusivity κ/C, which sets how fast a change of temperature spreads, and the effusivity √(κC), which sets how much heat a surface takes up.

| T (K) | κ (W/(m K)) | C (MJ/(m³ K)) | Diffusivity (mm²/s) | Effusivity (W √s/(m² K)) |
| --- | --- | --- | --- | --- |
| 100 | 1.12 | 0.906 | 1.23 | 1010 |
| 300 | 0.536 | 1.07 | 0.500 | 760 |
| 600 | 0.344 | 1.09 | 0.315 | 610 |

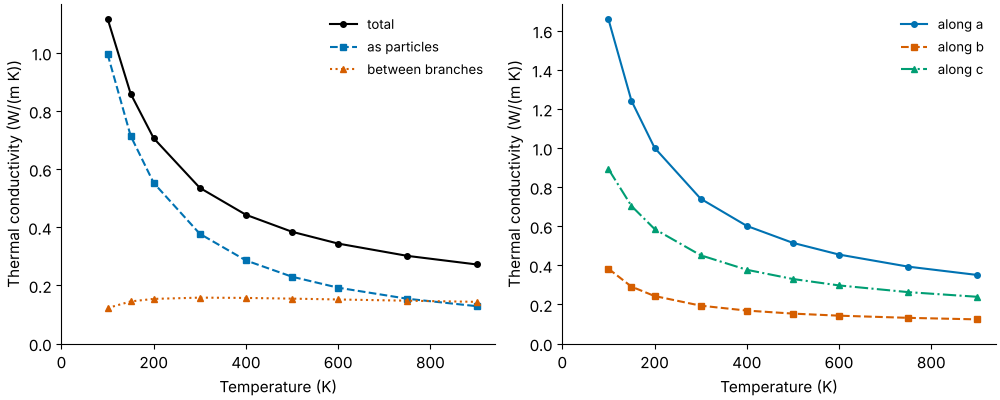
The lattice's thermal conductivity of S13, from the first run (on a mesh, with Lorentzian lines), as the mean over directions with its two parts (left), and in total along the conventional cell's axes (right).

#### Which phonons carry it

| Frequency (THz) | Particle conductivity at 300 K (mW/(m K)) |
| --- | --- |
| 0.00 to 0.34 | 10.5 |
| 0.34 to 0.68 | 46.1 |
| 0.68 to 1.03 | 24.6 |
| 1.03 to 1.37 | 32.0 |
| 1.37 to 1.71 | 24.2 |
| 1.71 to 2.05 | 13.5 |
| 2.05 to 2.40 | 15.5 |
| 2.40 to 2.74 | 26.5 |
| 2.74 to 3.08 | 10.8 |
| 3.08 to 3.42 | 15.7 |
| 3.42 to 3.77 | 20.3 |
| 3.77 to 4.11 | 30.1 |
| 4.11 to 4.45 | 34.8 |
| 4.45 to 4.79 | 32.5 |
| 4.79 to 5.14 | 17.3 |
| 5.14 to 5.48 | 6.7 |
| 5.48 to 5.82 | 7.3 |
| 5.82 to 6.16 | 4.5 |
| 6.16 to 6.51 | 3.2 |
| 6.51 to 6.85 | 1.4 |

| Mean free path up to (nm) | Share of the particle conductivity |
| --- | --- |
| 0.24 | 0.5% |
| 0.48 | 2.5% |
| 0.96 | 9.2% |
| 1.9 | 37.7% |
| 3.9 | 79.4% |
| 7.7 | 89.6% |
| 15 | 93.8% |
| 31 | 96.7% |
| 62 | 98.4% |

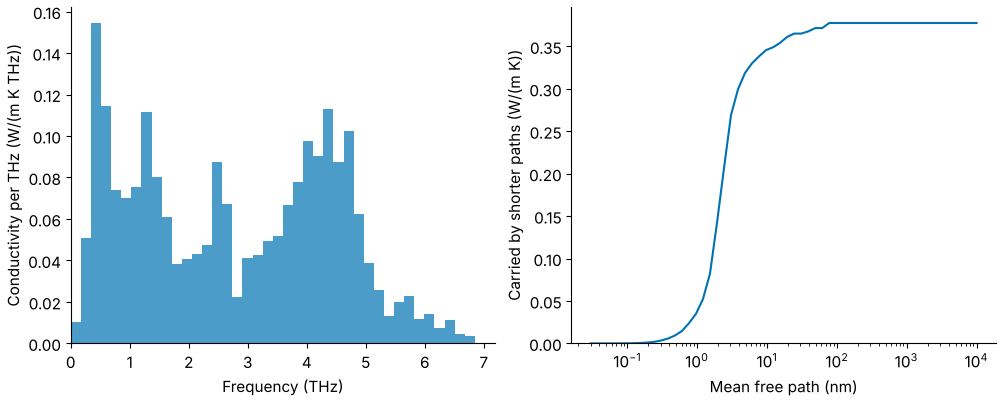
Which phonons of S13 carry the particle part of the conductivity at 300 K, by frequency (left) and accumulated over mean free path (right). Half of it comes from under 2.7 THz, and half from paths shorter than 2.3 nm.

Walls a distance L apart add a rate of about v/L to each mode. This is the mean conductivity with them, taking the terms between branches as unchanged, beside that of an isotopically pure crystal.

| T (K) | Large crystal | L = 10 nm | L = 30 nm | L = 100 nm | L = 1,000 nm | No isotopes |
| --- | --- | --- | --- | --- | --- | --- |
| 100 | 1.12 | 0.664 | 0.869 | 1.01 | 1.10 | 1.15 |
| 300 | 0.536 | 0.448 | 0.495 | 0.520 | 0.534 | 0.541 |
| 600 | 0.344 | 0.317 | 0.332 | 0.340 | 0.343 | 0.345 |

#### Convergence

At 300 K, as means over directions in W/(m K):

| Run | Wave vectors | Range of the constants (Å) | As particles | Between branches | Total |
| --- | --- | --- | --- | --- | --- |
| Main | 450 | 6.74 | 0.378 | 0.158 | 0.536 |
| Coarser mesh | 200 | 6.74 | 0.332 | 0.189 | 0.521 |
| Coarser mesh and shorter range | 200 | 5.43 | 0.439 | 0.184 | 0.623 |

The bar below also uses the test against r²SCAN+rVV10 that was made for the thermal expansion, in which the potential's harmonic forces were 1.10 times DFT's, and its anharmonic ones 1.05 times.

The runs' differences give an error bar on the mean at 300 K. Where the finer mesh gives more, what a mesh misses is taken to go as its spacing. The particle part goes as the harmonic constants to the power 3.5, over the square of the cubic ones, and the coherence roughly as the root of the harmonic ones. Scaling each set to match DFT's forces gives the last two rows.

| Source | Arithmetic | Change (W/(m K)) |
| --- | --- | --- |
| Mesh, carried on to an endless one | (0.536 − 0.521)/(∛(450/200) − 1) | 0.048 |
| Range of the constants | 0.623 − 0.521 | 0.102 |
| The potential against DFT, in the particle part | 0.378 × (1.05²/1.10^3.5 − 1) | −0.079 |
| The potential against DFT, in the coherence | 0.158 × (1/√1.10 − 1) | −0.007 |

The root of the sum of their squares is 0.138 W/(m K).

A finite mesh misses the longest sound waves, and relaxation times treat collisions that keep the crystal momentum as if they resisted the flow. Both tend to make the value too low, and leaving out four-phonon scattering and defects makes it too high.

### The polymorph's values

At 300 K the mean is 0.54 ± 0.14 W/(m K). That bar is the mean's alone, and covers the mesh and the range of the third-order constants, and the potential's difference from DFT. It doesn't cover the harmonic supercell's size, four-phonon scattering, the shift of frequencies with temperature or defects, which may matter more.

At 300 K S13 conducts 0.741, 0.194 and 0.452 W/(m K) along its conventional axes a, b and c. Half of its particle part comes from mean free paths under 2.3 nm, and grains of 30 nm would bring the mean down to 0.495 W/(m K).

In S13 a shorter range for the third-order constants changes the value by 20%, so it isn't converged in that range. This is the lattice's part alone. If it is a metal, as in the DFT that relaxed it, the electrons carry heat too and scatter the phonons, and both are left out. For these phonons DFT's structure of S13 was relaxed afresh in PET-MAD, which changed it by 6.1% in volume and up to 0.94 Å in an atom's place. The phonons are those of the result, which can differ from the search's structure too. As relaxed in the potential, S13 has only the symmetry P1 within the tolerance used, so tensors' entries that DFT's P-1 forbids, and small differences between its equal sites, shouldn't be trusted. This potential isn't exactly invariant under rotation, so that need not be a real distortion. For Fr in S13 47% of the rms force isn't harmonic at 300 K, so that element's motion is rough from there. The values are for a perfect crystal, and assume that the phase survives at each temperature.

Relaxed in PET-MAD, S13 has the same structure as S116, with no atom over 0.03 Å from its counterpart. So these values are that one structure's, and can't tell those polymorphs apart.



## Powder patterns and thermal motion of polymorph S13

DFT here is VASP in r²SCAN+rVV10.

The potential here is PET-MAD (pet-mad-s v1.6.0), an open one that learned r²SCAN and covers these elements. It has no spin–orbit coupling, and no bar covers that. Fr is given a mass of 223.02, and the heat and damage of radioactive decay are left out.

A powder pattern is how a laboratory would recognise the phase. The lines' places follow from the cell by Bragg's law, λ = 2d sin θ, and their strengths from the structure factor F = Σ f·exp(−2π² g·U·g)·exp(2πi g·r), summed over the atoms. Here g is the reciprocal vector of length 1/d, r an atom's place, U its tensor of mean square displacements, and f its scattering strength. For X-rays f starts at the atomic number and falls with sin θ/λ, and for neutrons it's a fixed length, which doesn't grow with the atomic number. Both come from standard tables for neutral, natural atoms. The wavelength is set to λ = 1.5406 Å (copper Kα₁) throughout.

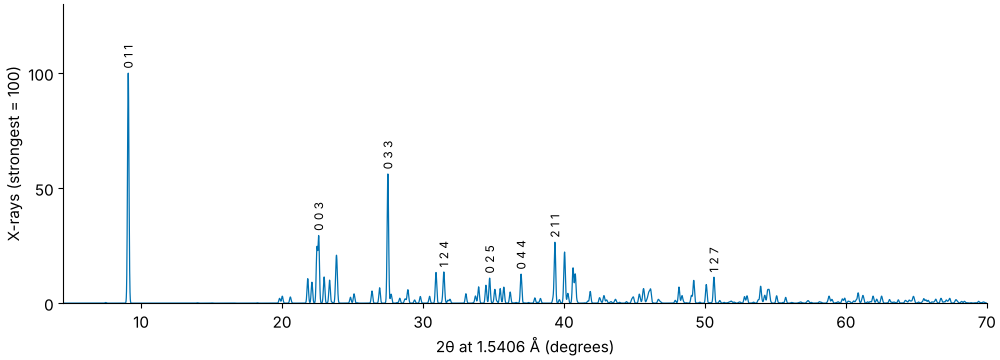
The calculated powder pattern of S13, for X-rays. Lines are given a full width of 0.12°, and some strong peaks are labelled, in the conventional cell of S13, by the reflection that adds the most at their top.

### Polymorph S13

DFT's static cell, in P-1, has a = 4.547, b = 10.876 and c = 12.875 Å, with α = 66.2°, β = 80.7° and γ = 78.9°. The thermal strain comes from PET-MAD's phonons in twelve strained cells. To first order it is the elastic compliance times Σ E·γ/V, where E is a mode's energy with its zero-point part, γ its Grüneisen tensor and V the volume. At 300 K that gives 0.63%, −0.11% and 1.84% along a, b and c. The cell then has a = 4.576, b = 10.866 and c = 13.112 Å, with α = 64.5°, β = 80.9° and γ = 79.0°, which is 1.1% larger in volume. The fractional coordinates are left as DFT's.

#### Thermal motion

An atom of mass m has U = Σ E·e·e*/(m·ω²), averaged over the mesh's wave vectors and summed over the branches, where E is a mode's energy with its zero-point part and e the atom's part of its eigenvector. These come from PET-MAD's harmonic phonons, on a mesh of 18×10×6. A finite mesh misses a little of the longest waves' motion. At 300 K the distinct sites have the following, in Å², with B = 8π²U for the mean.

| Element and Wyckoff letter | x | y | z | Least U | Middle | Greatest | Mean U | B |
| --- | --- | --- | --- | --- | --- | --- | --- | --- |
| Pd i | 0.2661 | 0.9283 | 0.5374 | 0.0072 | 0.0072 | 0.0191 | 0.0112 | 0.88 |
| Pd i | 0.7694 | 0.6253 | 0.8343 | 0.0068 | 0.0076 | 0.0219 | 0.0121 | 0.96 |
| Pd i | 0.7659 | 0.2281 | 0.2377 | 0.0070 | 0.0073 | 0.0196 | 0.0113 | 0.89 |
| Pd i | 0.2512 | 0.1491 | 0.3490 | 0.0063 | 0.0064 | 0.0392 | 0.0173 | 1.37 |
| Pd i | 0.2494 | 0.5518 | 0.9508 | 0.0063 | 0.0067 | 0.0358 | 0.0163 | 1.28 |
| Fr i | 0.8880 | 0.8723 | 0.3337 | 0.0146 | 0.0208 | 0.0220 | 0.0191 | 1.51 |
| Fr i | 0.3775 | 0.2112 | 0.0024 | 0.0151 | 0.0254 | 0.0281 | 0.0229 | 1.81 |
| Fr i | 0.3830 | 0.5529 | 0.6541 | 0.0141 | 0.0238 | 0.0263 | 0.0214 | 1.69 |

| T (K) | Mean U of Pd | Mean U of Fr |
| --- | --- | --- |
| 0 | 0.0017 | 0.0018 |
| 100 | 0.0049 | 0.0072 |
| 200 | 0.0092 | 0.0141 |
| 300 | 0.0136 | 0.0211 |
| 400 | 0.0181 | 0.0281 |
| 600 | 0.0271 | 0.0422 |
| 900 | 0.0405 | 0.0632 |

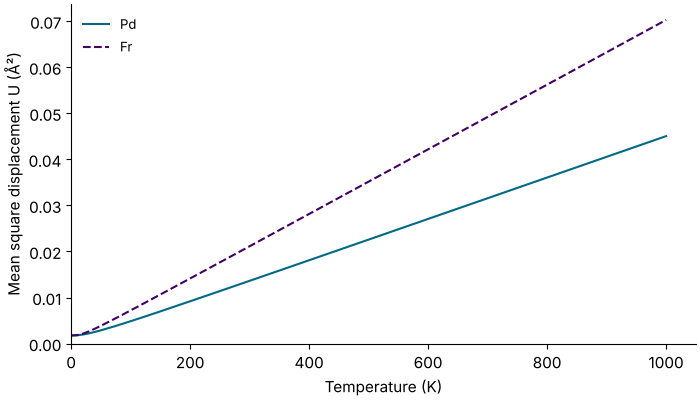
The harmonic mean square displacement along one direction in S13, averaged over directions and over each element's atoms. What remains at 0 K is zero-point motion.

#### The strongest X-ray line, worked through

For 0 1 1, d = 9.7215 Å, so 2θ = 9.09° and sin θ/λ = 0.0514 per Å. Each element's sum is over its atoms in the calculated cell of 16, and holds their phases and thermal factors.

| Element | f (electrons) | Sum, real part | Imaginary part |
| --- | --- | --- | --- |
| Pd | 45.19 | −9.747 | −0.890 |
| Fr | 85.24 | 1.513 | 0.137 |

Adding f times each sum gives |F| = 312.8 electrons. The line's strength is |F|² times the number of equivalent reflections, 2, times the Lorentz and polarisation factor (1 + cos²2θ)/(sin²θ·cos θ) = 315.6.

#### Lines

From 2θ = 3.1° to 70°, 110 distinct reflections reach 1% of the strongest for X-rays. Reflections that overlap are listed apart.

| h k l | d (Å) | 2θ (°) | Equivalents | X-ray F (electrons) | X-ray strength (strongest = 100) |
| --- | --- | --- | --- | --- | --- |
| 0 1 1 | 9.7215 | 9.09 | 2 | 312.8 | 100.0 |
| 1 0 0 | 4.4746 | 19.83 | 2 | 99.8 | 2.1 |
| 1 1 1 | 4.4319 | 20.02 | 2 | 121.5 | 3.0 |
| 0 1 −2 | 4.3120 | 20.58 | 2 | 95.0 | 1.7 |
| 1 0 −1 | 4.0691 | 21.82 | 2 | 249.2 | 10.6 |
| 1 1 2 | 4.0154 | 22.12 | 2 | 233.8 | 9.1 |
| 0 2 −1 | 3.9528 | 22.47 | 2 | 380.5 | 23.3 |
| 0 0 3 | 3.9305 | 22.60 | 2 | 422.0 | 28.4 |
| 1 −1 0 | 3.8662 | 22.98 | 2 | 272.1 | 11.4 |
| 1 2 1 | 3.8031 | 23.37 | 2 | 259.6 | 10.0 |
| 1 1 −1 | 3.7308 | 23.83 | 2 | 290.2 | 12.0 |
| 1 0 2 | 3.7216 | 23.89 | 2 | 299.5 | 12.7 |
| 1 −1 1 | 3.5796 | 24.85 | 2 | 140.2 | 2.6 |
| 1 2 0 | 3.5439 | 25.11 | 2 | 178.0 | 4.0 |
| −1 1 2 | 3.3755 | 26.38 | 2 | 210.9 | 5.1 |
| 1 2 3 | 3.3090 | 26.92 | 2 | 246.2 | 6.7 |
| 0 3 3 | 3.2405 | 27.50 | 2 | 640.4 | 43.2 |
| 0 3 0 | 3.2380 | 27.52 | 2 | 364.1 | 13.9 |
| 0 1 4 | 3.2135 | 27.74 | 2 | 194.0 | 3.9 |
| −1 2 1 | 3.1453 | 28.35 | 2 | 146.7 | 2.1 |
| 1 −1 2 | 3.1073 | 28.71 | 2 | 105.4 | 1.1 |
| 1 −2 0 | 3.0853 | 28.92 | 2 | 156.4 | 2.3 |
| 1 3 2 | 3.0823 | 28.94 | 2 | 186.2 | 3.3 |
| 1 3 1 | 3.0350 | 29.41 | 2 | 122.8 | 1.4 |
| −1 2 2 | 2.9948 | 29.81 | 2 | 180.2 | 2.9 |
| 1 3 3 | 2.9319 | 30.46 | 2 | 187.7 | 3.0 |
| −1 1 3 | 2.8895 | 30.92 | 2 | 403.3 | 13.3 |
| 1 −2 1 | 2.8467 | 31.40 | 2 | 117.3 | 1.1 |
| 1 2 4 | 2.8398 | 31.48 | 2 | 393.4 | 12.2 |
| 1 0 −3 | 2.8347 | 31.54 | 2 | 129.9 | 1.3 |
| 1 3 0 | 2.8143 | 31.77 | 2 | 127.9 | 1.3 |
| 1 1 4 | 2.8017 | 31.92 | 2 | 147.8 | 1.7 |
| −1 2 3 | 2.7087 | 33.04 | 2 | 240.0 | 4.1 |
| 1 3 4 | 2.6556 | 33.72 | 2 | 213.9 | 3.1 |
| 1 −1 3 | 2.6400 | 33.93 | 2 | 239.1 | 3.8 |
| 1 2 −2 | 2.6376 | 33.96 | 2 | 231.6 | 3.6 |
| 0 4 1 | 2.6001 | 34.47 | 2 | 346.1 | 7.8 |
| 0 2 5 | 2.5811 | 34.73 | 2 | 410.1 | 10.7 |
| −1 3 1 | 2.5547 | 35.10 | 2 | 309.8 | 6.0 |
| −1 3 2 | 2.5284 | 35.48 | 2 | 316.3 | 6.1 |
| 1 4 2 | 2.5105 | 35.74 | 2 | 330.1 | 6.5 |
| 1 4 3 | 2.4804 | 36.18 | 2 | 287.9 | 4.8 |
| 0 4 4 | 2.4304 | 36.96 | 2 | 468.6 | 12.2 |
| 1 0 −4 | 2.3699 | 37.94 | 2 | 208.1 | 2.3 |
| 1 1 5 | 2.3462 | 38.33 | 2 | 198.1 | 2.0 |
| 1 −3 1 | 2.2944 | 39.23 | 2 | 201.8 | 2.0 |
| 2 1 1 | 2.2873 | 39.36 | 2 | 737.8 | 26.4 |
| 1 4 0 | 2.2699 | 39.67 | 2 | 178.5 | 1.5 |
| 1 2 −3 | 2.2509 | 40.02 | 2 | 529.8 | 13.1 |
| 1 −1 4 | 2.2486 | 40.07 | 2 | 489.1 | 11.1 |
| 2 0 0 | 2.2373 | 40.28 | 2 | 304.1 | 4.3 |
| 1 −2 3 | 2.2181 | 40.64 | 2 | 559.5 | 14.1 |
| 2 2 2 | 2.2159 | 40.68 | 2 | 184.2 | 1.5 |
| 1 3 −2 | 2.2098 | 40.80 | 2 | 528.3 | 12.5 |
| 0 2 −4 | 2.1560 | 41.87 | 2 | 338.0 | 4.8 |
| 0 5 2 | 2.1242 | 42.52 | 2 | 233.4 | 2.2 |
| 0 3 6 | 2.1104 | 42.82 | 2 | 216.4 | 1.9 |
| 0 3 −3 | 2.1082 | 42.86 | 2 | 208.1 | 1.7 |
| 1 −4 0 | 2.0206 | 44.82 | 2 | 169.8 | 1.0 |
| 1 0 −5 | 2.0161 | 44.93 | 2 | 264.9 | 2.5 |
| 1 1 6 | 1.9988 | 45.34 | 2 | 305.9 | 3.3 |
| 1 5 1 | 1.9960 | 45.40 | 2 | 187.2 | 1.2 |
| 2 −1 2 | 1.9871 | 45.62 | 2 | 322.9 | 3.6 |
| 2 1 −2 | 1.9847 | 45.68 | 2 | 333.7 | 3.9 |
| 0 4 −2 | 1.9764 | 45.88 | 2 | 183.5 | 1.2 |
| 2 3 0 | 1.9725 | 45.97 | 2 | 266.8 | 2.4 |
| 2 1 4 | 1.9693 | 46.05 | 2 | 322.4 | 3.5 |
| 0 0 6 | 1.9653 | 46.15 | 2 | 405.4 | 5.6 |
| 1 −4 1 | 1.8976 | 47.90 | 2 | 198.0 | 1.2 |
| −2 2 2 | 1.8879 | 48.16 | 2 | 476.3 | 7.0 |
| 2 −2 1 | 1.8808 | 48.35 | 2 | 244.5 | 1.8 |
| 1 5 0 | 1.8794 | 48.39 | 2 | 232.3 | 1.6 |
| 2 4 1 | 1.8559 | 49.05 | 2 | 332.4 | 3.3 |
| 2 2 5 | 1.8509 | 49.19 | 2 | 206.5 | 1.3 |
| 2 4 4 | 1.8501 | 49.21 | 2 | 546.2 | 8.7 |
| −1 1 6 | 1.8194 | 50.10 | 2 | 536.2 | 8.1 |
| 0 5 −1 | 1.8014 | 50.63 | 2 | 378.3 | 3.9 |
| 1 2 7 | 1.8010 | 50.65 | 2 | 518.8 | 7.4 |
| 2 −3 0 | 1.7321 | 52.81 | 2 | 322.2 | 2.6 |
| −2 1 4 | 1.7267 | 52.99 | 2 | 358.3 | 3.2 |
| 2 5 2 | 1.7030 | 53.79 | 2 | 237.7 | 1.4 |
| 1 −5 0 | 1.6984 | 53.94 | 2 | 475.4 | 5.4 |
| 2 3 6 | 1.6974 | 53.98 | 2 | 301.2 | 2.2 |
| −1 4 6 | 1.6894 | 54.25 | 2 | 354.8 | 3.0 |
| −2 3 3 | 1.6838 | 54.45 | 2 | 433.7 | 4.4 |
| 1 6 1 | 1.6807 | 54.56 | 2 | 472.4 | 5.2 |
| 1 5 7 | 1.6657 | 55.09 | 2 | 375.1 | 3.2 |
| 2 5 5 | 1.6481 | 55.73 | 2 | 334.2 | 2.5 |
| 2 3 −3 | 1.5691 | 58.80 | 2 | 257.8 | 1.3 |
| 2 −1 5 | 1.5687 | 58.82 | 2 | 291.8 | 1.7 |
| −1 5 6 | 1.5639 | 59.02 | 2 | 277.7 | 1.5 |
| 1 6 7 | 1.5427 | 59.91 | 2 | 274.9 | 1.4 |
| 0 7 4 | 1.5205 | 60.87 | 2 | 475.7 | 4.1 |
| 0 5 8 | 1.5129 | 61.21 | 2 | 345.6 | 2.1 |
| 2 1 −5 | 1.4972 | 61.93 | 2 | 338.5 | 2.0 |
| −1 6 5 | 1.4917 | 62.18 | 2 | 300.9 | 1.6 |
| 2 1 7 | 1.4841 | 62.53 | 2 | 330.0 | 1.9 |
| 1 7 6 | 1.4723 | 63.09 | 2 | 301.4 | 1.5 |
| −1 5 7 | 1.4593 | 63.72 | 2 | 268.6 | 1.2 |
| 1 1 −7 | 1.4436 | 64.50 | 2 | 280.2 | 1.3 |
| 0 3 9 | 1.4384 | 64.76 | 2 | 309.3 | 1.5 |
| 1 0 8 | 1.4371 | 64.82 | 2 | 286.7 | 1.3 |
| 2 −4 2 | 1.4233 | 65.53 | 2 | 296.4 | 1.4 |
| 0 2 −7 | 1.4203 | 65.69 | 2 | 264.6 | 1.1 |
| 3 0 −2 | 1.4173 | 65.84 | 2 | 276.3 | 1.2 |
| 2 6 0 | 1.4072 | 66.38 | 2 | 332.3 | 1.7 |
| 1 −5 3 | 1.4006 | 66.73 | 2 | 297.5 | 1.3 |
| 3 3 5 | 1.3996 | 66.78 | 2 | 260.0 | 1.0 |
| 1 6 −2 | 1.3933 | 67.13 | 2 | 303.6 | 1.3 |
| 0 7 7 | 1.3888 | 67.37 | 2 | 370.6 | 2.0 |

### Limits

As a test, six supercells were drawn from the harmonic phonons' own distribution of displacements, with zero-point motion. This is the rms force that the harmonic constants miss in them, as a share of the whole, at the first of 100, 300 and 600 K where it passes 40%. A large share need not shift an element's mean frequency much.

| T (K) | All atoms of S13 | Pd | Fr |
| --- | --- | --- | --- |
| 300 | 27% | 24% | 47% |

Texture, absorption, anomalous scattering and diffuse scattering are left out. The peaks' angles have no error bar, since PET-MAD's relaxed structure is too far from DFT's for their lines to be compared. For these phonons DFT's structure of S13 was relaxed afresh in PET-MAD, which changed it by 6.1% in volume and up to 0.94 Å in an atom's place. Only the thermal motion and expansion come from the result, which can differ from the search's structure too. As relaxed in the potential, S13 has only the symmetry P1 within the tolerance used, so tensors' entries that DFT's P-1 forbids, and small differences between its equal sites, shouldn't be trusted. This potential isn't exactly invariant under rotation, so that need not be a real distortion. For Fr in S13 47% of the rms force isn't harmonic at 300 K, so that element's motion is rough from there. No neutron scattering length is tabulated for Fr in pymatgen, so there is no neutron pattern.

Relaxed in PET-MAD, S13 has the same structure as S116, with no atom over 0.03 Å from its counterpart. So the thermal motion and expansion here are that one structure's, and can't tell those polymorphs apart.

## Local structure and the atoms' vibrations of polymorph S13

The potential here is PET-MAD (pet-mad-s v1.6.0), an open one that learned r²SCAN and covers these elements. It has no spin–orbit coupling, and no bar covers that. Fr is given a mass of 223.02, and the heat and damage of radioactive decay are left out.

Total scattering and X-ray absorption fine structure see distances between atoms, blurred by vibration. Neighbours tend to move together, so the blur is less than their separate motions would give. For two atoms joined by the unit vector d, the mean square relative displacement is σ² = d·U₁·d + d·U₂·d − 2⟨(d·u₁)(d·u₂)⟩, where U is an atom's own mean square displacement and the last term is summed over all the phonons with their phases.

### Polymorph S13

The phonons are PET-MAD's, from a supercell of 144 atoms and a mesh of 18×10×6 wave vectors. Distances are those of its static structure, with no thermal expansion.

#### Near contacts

Each row is a set of contacts that symmetry makes equal, in the first shell of its two elements. Two elements are listed if their shortest distance is within 1.25 times the larger of their nearest-neighbour distances. A shell ends at the widest gap in their distances that begins within 1.35 times the shortest. σ² is in Å². The last column is the share of the two atoms' separate motion at 300 K that their moving together removes.

| Pair | Length (Å) | In the primitive cell | σ² at 20 K | σ² at 100 K | σ² at 200 K | σ² at 300 K | σ² at 450 K | σ² at 600 K | Correlation |
| --- | --- | --- | --- | --- | --- | --- | --- | --- | --- |
| Pd–Pd | 2.628 | 1 | 0.0017 | 0.0021 | 0.0033 | 0.0046 | 0.0067 | 0.0089 | 65% |
| Pd–Pd | 2.630 | 1 | 0.0017 | 0.0021 | 0.0033 | 0.0047 | 0.0068 | 0.0090 | 65% |
| Pd–Pd | 2.637 | 1 | 0.0017 | 0.0021 | 0.0033 | 0.0046 | 0.0067 | 0.0088 | 66% |
| Pd–Pd | 2.639 | 1 | 0.0018 | 0.0022 | 0.0033 | 0.0047 | 0.0068 | 0.0090 | 66% |
| Pd–Pd | 2.644 | 1 | 0.0018 | 0.0023 | 0.0036 | 0.0050 | 0.0073 | 0.0097 | 65% |
| Pd–Pd | 2.646 | 1 | 0.0018 | 0.0023 | 0.0036 | 0.0050 | 0.0074 | 0.0097 | 65% |
| Pd–Pd | 2.647 | 2 | 0.0018 | 0.0023 | 0.0036 | 0.0051 | 0.0074 | 0.0098 | 65% |
| Pd–Pd | 2.653 | 1 | 0.0018 | 0.0023 | 0.0036 | 0.0052 | 0.0075 | 0.0100 | 63% |
| Pd–Pd | 2.655 | 1 | 0.0018 | 0.0023 | 0.0037 | 0.0052 | 0.0076 | 0.0100 | 64% |
| Pd–Pd | 2.656 | 1 | 0.0018 | 0.0023 | 0.0036 | 0.0052 | 0.0075 | 0.0100 | 63% |
| Pd–Pd | 2.656 | 1 | 0.0018 | 0.0023 | 0.0037 | 0.0052 | 0.0076 | 0.0100 | 64% |
| Pd–Pd | 2.656 | 1 | 0.0018 | 0.0023 | 0.0037 | 0.0052 | 0.0076 | 0.0100 | 64% |
| Pd–Pd | 2.657 | 1 | 0.0018 | 0.0023 | 0.0037 | 0.0052 | 0.0076 | 0.0101 | 64% |
| Pd–Pd | 2.658 | 1 | 0.0018 | 0.0023 | 0.0037 | 0.0052 | 0.0077 | 0.0101 | 64% |
| Pd–Pd | 2.659 | 1 | 0.0018 | 0.0023 | 0.0037 | 0.0052 | 0.0076 | 0.0101 | 64% |
| Pd–Pd | 2.671 | 1 | 0.0019 | 0.0024 | 0.0038 | 0.0055 | 0.0080 | 0.0106 | 62% |
| Pd–Pd | 2.673 | 1 | 0.0019 | 0.0024 | 0.0039 | 0.0055 | 0.0080 | 0.0106 | 63% |
| Pd–Pd | 2.682 | 1 | 0.0019 | 0.0025 | 0.0040 | 0.0057 | 0.0084 | 0.0111 | 63% |
| Pd–Pd | 2.685 | 1 | 0.0019 | 0.0025 | 0.0041 | 0.0058 | 0.0085 | 0.0112 | 63% |
| Pd–Pd | 2.687 | 1 | 0.0020 | 0.0026 | 0.0041 | 0.0059 | 0.0086 | 0.0114 | 63% |
| Pd–Pd | 2.689 | 1 | 0.0020 | 0.0026 | 0.0041 | 0.0059 | 0.0087 | 0.0115 | 63% |
| Pd–Pd | 2.720 | 1 | 0.0021 | 0.0028 | 0.0046 | 0.0066 | 0.0097 | 0.0128 | 59% |
| Pd–Pd | 2.720 | 1 | 0.0021 | 0.0028 | 0.0046 | 0.0066 | 0.0097 | 0.0128 | 59% |
| Pd–Pd | 2.737 | 1 | 0.0022 | 0.0030 | 0.0050 | 0.0071 | 0.0105 | 0.0139 | 57% |
| Pd–Pd | 2.738 | 1 | 0.0022 | 0.0030 | 0.0050 | 0.0072 | 0.0106 | 0.0141 | 55% |
| Pd–Pd | 2.744 | 1 | 0.0022 | 0.0031 | 0.0051 | 0.0074 | 0.0108 | 0.0144 | 56% |
| Pd–Pd | 2.745 | 1 | 0.0022 | 0.0031 | 0.0052 | 0.0074 | 0.0109 | 0.0145 | 55% |
| Pd–Pd | 2.745 | 1 | 0.0022 | 0.0031 | 0.0052 | 0.0075 | 0.0111 | 0.0147 | 55% |
| Pd–Pd | 2.747 | 1 | 0.0022 | 0.0031 | 0.0052 | 0.0075 | 0.0111 | 0.0147 | 56% |
| Fr–Pd | 3.257 | 1 | 0.0025 | 0.0045 | 0.0082 | 0.0120 | 0.0178 | 0.0237 | 65% |
| Fr–Pd | 3.259 | 1 | 0.0025 | 0.0044 | 0.0080 | 0.0118 | 0.0175 | 0.0233 | 64% |
| Fr–Pd | 3.273 | 1 | 0.0026 | 0.0046 | 0.0085 | 0.0125 | 0.0186 | 0.0247 | 70% |
| Fr–Pd | 3.274 | 1 | 0.0025 | 0.0045 | 0.0082 | 0.0120 | 0.0179 | 0.0238 | 64% |
| Fr–Pd | 3.279 | 1 | 0.0025 | 0.0045 | 0.0082 | 0.0121 | 0.0179 | 0.0238 | 64% |
| Fr–Pd | 3.280 | 1 | 0.0026 | 0.0046 | 0.0085 | 0.0125 | 0.0186 | 0.0247 | 71% |
| Fr–Pd | 3.500 | 1 | 0.0031 | 0.0072 | 0.0135 | 0.0200 | 0.0299 | 0.0398 | 41% |
| Fr–Pd | 3.503 | 1 | 0.0033 | 0.0077 | 0.0146 | 0.0217 | 0.0323 | 0.0430 | 46% |
| Fr–Pd | 3.507 | 1 | 0.0031 | 0.0071 | 0.0134 | 0.0199 | 0.0297 | 0.0395 | 42% |
| Fr–Pd | 3.515 | 1 | 0.0031 | 0.0072 | 0.0136 | 0.0201 | 0.0300 | 0.0399 | 41% |
| Fr–Pd | 3.517 | 1 | 0.0034 | 0.0079 | 0.0151 | 0.0224 | 0.0334 | 0.0445 | 45% |
| Fr–Pd | 3.529 | 1 | 0.0031 | 0.0073 | 0.0138 | 0.0205 | 0.0306 | 0.0407 | 40% |
| Fr–Pd | 3.606 | 1 | 0.0032 | 0.0077 | 0.0145 | 0.0216 | 0.0322 | 0.0429 | 31% |
| Fr–Pd | 3.608 | 1 | 0.0031 | 0.0075 | 0.0141 | 0.0209 | 0.0313 | 0.0416 | 32% |
| Fr–Pd | 3.618 | 2 | 0.0035 | 0.0088 | 0.0167 | 0.0249 | 0.0371 | 0.0494 | 44% |
| Fr–Pd | 3.629 | 1 | 0.0036 | 0.0089 | 0.0169 | 0.0251 | 0.0376 | 0.0500 | 43% |
| Fr–Pd | 3.630 | 1 | 0.0031 | 0.0071 | 0.0134 | 0.0199 | 0.0297 | 0.0395 | 36% |
| Fr–Pd | 3.635 | 1 | 0.0031 | 0.0072 | 0.0136 | 0.0201 | 0.0300 | 0.0400 | 36% |
| Fr–Pd | 3.638 | 1 | 0.0035 | 0.0088 | 0.0167 | 0.0248 | 0.0371 | 0.0494 | 43% |
| Fr–Pd | 3.646 | 1 | 0.0031 | 0.0072 | 0.0137 | 0.0203 | 0.0303 | 0.0404 | 35% |
| Fr–Pd | 3.651 | 1 | 0.0031 | 0.0072 | 0.0136 | 0.0202 | 0.0302 | 0.0401 | 35% |
| Fr–Pd | 3.779 | 1 | 0.0035 | 0.0091 | 0.0175 | 0.0260 | 0.0388 | 0.0517 | 32% |
| Fr–Pd | 3.785 | 1 | 0.0035 | 0.0091 | 0.0174 | 0.0259 | 0.0387 | 0.0515 | 32% |
| Fr–Pd | 3.787 | 1 | 0.0035 | 0.0090 | 0.0173 | 0.0257 | 0.0384 | 0.0511 | 33% |
| Fr–Pd | 3.791 | 1 | 0.0036 | 0.0093 | 0.0178 | 0.0265 | 0.0395 | 0.0526 | 32% |
| Fr–Pd | 3.822 | 1 | 0.0036 | 0.0090 | 0.0172 | 0.0256 | 0.0383 | 0.0509 | 40% |
| Fr–Pd | 3.842 | 1 | 0.0034 | 0.0087 | 0.0167 | 0.0248 | 0.0370 | 0.0492 | 25% |
| Fr–Pd | 3.848 | 1 | 0.0036 | 0.0092 | 0.0176 | 0.0261 | 0.0390 | 0.0519 | 40% |
| Fr–Pd | 3.853 | 1 | 0.0034 | 0.0088 | 0.0168 | 0.0249 | 0.0372 | 0.0495 | 23% |
| Fr–Pd | 3.885 | 1 | 0.0038 | 0.0101 | 0.0193 | 0.0288 | 0.0430 | 0.0573 | 32% |
| Fr–Pd | 3.905 | 1 | 0.0038 | 0.0099 | 0.0191 | 0.0284 | 0.0424 | 0.0565 | 32% |
| Fr–Pd | 3.906 | 1 | 0.0039 | 0.0102 | 0.0197 | 0.0293 | 0.0437 | 0.0582 | 31% |
| Fr–Pd | 3.917 | 1 | 0.0039 | 0.0104 | 0.0199 | 0.0296 | 0.0443 | 0.0590 | 29% |
| Fr–Pd | 3.918 | 1 | 0.0039 | 0.0102 | 0.0196 | 0.0292 | 0.0436 | 0.0581 | 30% |
| Fr–Pd | 3.926 | 1 | 0.0039 | 0.0105 | 0.0201 | 0.0299 | 0.0447 | 0.0596 | 30% |
| Fr–Pd | 3.977 | 1 | 0.0039 | 0.0105 | 0.0202 | 0.0301 | 0.0450 | 0.0599 | 29% |
| Fr–Pd | 4.001 | 1 | 0.0039 | 0.0104 | 0.0200 | 0.0298 | 0.0446 | 0.0593 | 28% |
| Fr–Pd | 4.006 | 1 | 0.0039 | 0.0107 | 0.0206 | 0.0306 | 0.0458 | 0.0610 | 27% |
| Fr–Pd | 4.014 | 1 | 0.0039 | 0.0107 | 0.0205 | 0.0305 | 0.0457 | 0.0608 | 26% |
| Fr–Pd | 4.149 | 1 | 0.0045 | 0.0132 | 0.0256 | 0.0382 | 0.0571 | 0.0760 | 21% |
| Fr–Pd | 4.171 | 1 | 0.0045 | 0.0133 | 0.0257 | 0.0383 | 0.0574 | 0.0764 | 20% |

Where a shell is narrow, a measurement sees its thermal σ² and the static variance of its lengths added together. By kind, and split at any gap of over 0.2 Å, these are:

| Pair | Contacts in the primitive cell | Mean length (Å) | Static variance (Å²) | Thermal σ² at 20 K (Å²) | At 300 K | Range of lengths (Å) | Range of σ² at 300 K |
| --- | --- | --- | --- | --- | --- | --- | --- |
| Pd–Pd | 30 | 2.678 | 0.0015 | 0.0019 | 0.0057 | 2.628 to 2.747 | 0.0046 to 0.0075 |
| Fr–Pd from 3.26 Å | 6 | 3.270 | 0.0001 | 0.0025 | 0.0121 | 3.257 to 3.280 | 0.0118 to 0.0125 |
| Fr–Pd from 3.50 Å | 36 | 3.768 | 0.0350 | 0.0036 | 0.0257 | 3.500 to 4.171 | 0.0199 to 0.0383 |

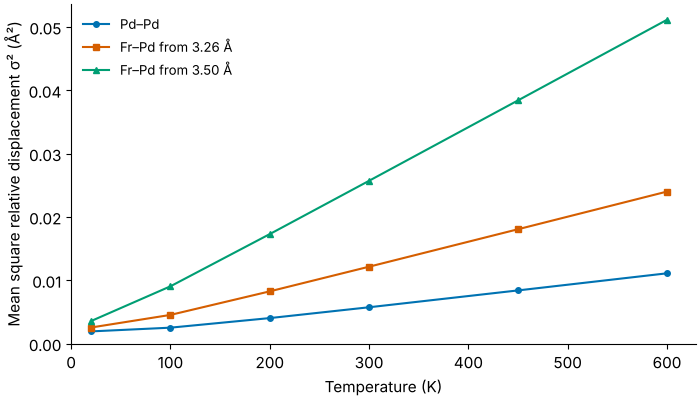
The mean σ² of each kind of near contact in S13. A stiff bond has a small value that rises slowly.

#### Pair distribution

Every pair within 13.5 Å adds a Gaussian of variance σ² at its distance. With ρᵢⱼ(r) the pairs of two elements per Å and per atom, each counted from both of its atoms, ρ the atoms per Å³ and w an element's weight, G(r) = Σ wᵢ·wⱼ·ρᵢⱼ(r)/(⟨w⟩²·r) − 4πr·ρ. Here ρ = 1/37.737. For X-rays w is taken as the atomic number. At 300 K, in 1/Å²:

| r (Å) | X-rays |
| --- | --- |
| 1.20 | −0.40 |
| 1.30 | −0.43 |
| 1.40 | −0.47 |
| 1.50 | −0.50 |
| 1.60 | −0.53 |
| 1.70 | −0.57 |
| 1.80 | −0.60 |
| 1.90 | −0.63 |
| 2.00 | −0.67 |
| 2.10 | −0.70 |
| 2.20 | −0.73 |
| 2.30 | −0.77 |
| 2.40 | −0.79 |
| 2.50 | −0.47 |
| 2.60 | 1.83 |
| 2.70 | 2.56 |
| 2.80 | 0.25 |
| 2.90 | −0.80 |
| 3.00 | −0.94 |
| 3.10 | −0.73 |
| 3.20 | −0.24 |
| 3.30 | 0.07 |
| 3.40 | 0.14 |
| 3.50 | 0.41 |
| 3.60 | 0.72 |
| 3.70 | 0.75 |
| 3.80 | 0.57 |
| 3.90 | 0.27 |
| 4.00 | −0.13 |
| 4.10 | −0.54 |
| 4.20 | −0.79 |
| 4.30 | −0.75 |
| 4.40 | −0.08 |
| 4.50 | 1.38 |
| 4.60 | 1.77 |
| 4.70 | 0.95 |
| 4.80 | 0.55 |
| 4.90 | 0.25 |
| 5.00 | −0.27 |
| 5.10 | −0.56 |
| 5.20 | 0.05 |
| 5.30 | 0.41 |
| 5.40 | −0.17 |
| 5.50 | −0.09 |
| 5.60 | 0.40 |
| 5.70 | 0.53 |
| 5.80 | 0.31 |
| 5.90 | 0.00 |
| 6.00 | −0.31 |
| 6.10 | −0.54 |
| 6.20 | −0.59 |
| 6.30 | −0.56 |
| 6.40 | −0.65 |
| 6.50 | −0.92 |
| 6.60 | −1.26 |
| 6.70 | −1.49 |
| 6.80 | −1.09 |
| 6.90 | 0.33 |
| 7.00 | 0.93 |
| 7.10 | 0.10 |
| 7.20 | −0.12 |
| 7.30 | 0.30 |
| 7.40 | 0.63 |
| 7.50 | 0.60 |
| 7.60 | 0.32 |
| 7.70 | 0.19 |
| 7.80 | 0.59 |
| 7.90 | 0.89 |
| 8.00 | 0.37 |

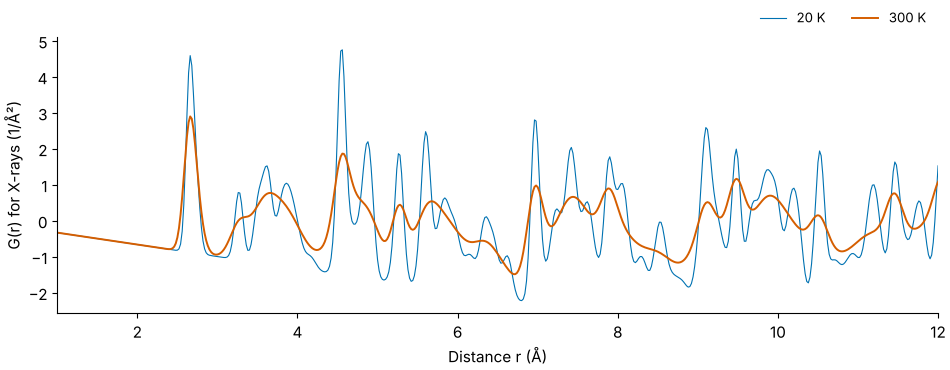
The reduced pair distribution function of S13 at 20 and 300 K, weighted for X-rays. The peaks' widths come from harmonic vibration alone, with no instrument's blur.

#### Kinetic energies and isotopes

An atom's kinetic energy K is half of its share of every mode's energy, and its mean force constant is its mass times its mean square angular frequency. K exceeds the classical 3kT/2 by an amount that, when hot, goes as the force constant over the mass, so among one element's sites the stiffest draws the heavy isotopes most. Modes too soft to count elsewhere are given their classical energy here. For a nominal isotope one unit heavier than the element's mean mass m, whether or not it has one, ln β = (K/kT − 3/2)/(m + 1), to first order in the mass. For the first site below at 300 K that is (40.107/25.852 − 1.5)/(106.42 + 1) = 0.48×10⁻³. Between two phases at equilibrium the difference of their 1000 ln β is the vibrational part of the fractionation, per thousand. In the heaviest elements the nucleus's size matters more.

| Element | Atoms | Nearest neighbour (Å) | K at 20 K (meV) | K at 300 K | K at 600 K | Force constant (N/m) | 1000 ln β at 300 K | At 600 K |
| --- | --- | --- | --- | --- | --- | --- | --- | --- |
| Pd | 1 | 2.657 | 11.668 | 40.107 | 78.226 | 113 | 0.48 | 0.12 |
| Pd | 1 | 2.656 | 11.723 | 40.112 | 78.228 | 114 | 0.48 | 0.12 |
| Pd | 1 | 2.637 | 11.862 | 40.162 | 78.254 | 118 | 0.50 | 0.13 |
| Pd | 1 | 2.639 | 11.885 | 40.166 | 78.256 | 118 | 0.50 | 0.13 |
| Pd | 1 | 2.655 | 11.679 | 40.111 | 78.228 | 114 | 0.48 | 0.12 |
| Pd | 1 | 2.653 | 11.618 | 40.090 | 78.217 | 112 | 0.47 | 0.12 |
| Pd | 1 | 2.647 | 11.928 | 40.332 | 78.341 | 133 | 0.56 | 0.14 |
| Pd | 1 | 2.628 | 12.017 | 40.313 | 78.332 | 131 | 0.55 | 0.14 |
| Pd | 1 | 2.628 | 11.969 | 40.304 | 78.327 | 131 | 0.55 | 0.14 |
| Pd | 1 | 2.644 | 11.928 | 40.333 | 78.342 | 133 | 0.56 | 0.14 |
| Fr | 1 | 3.279 | 5.117 | 39.001 | 77.668 | 39 | 0.04 | 0.01 |
| Fr | 1 | 3.280 | 4.926 | 38.984 | 77.659 | 36 | 0.04 | 0.01 |
| Fr | 1 | 3.259 | 5.100 | 39.005 | 77.670 | 40 | 0.04 | 0.01 |
| Fr | 1 | 3.273 | 4.985 | 38.990 | 77.662 | 38 | 0.04 | 0.01 |
| Fr | 1 | 3.274 | 5.165 | 39.005 | 77.670 | 40 | 0.04 | 0.01 |
| Fr | 1 | 3.257 | 5.041 | 38.997 | 77.666 | 39 | 0.04 | 0.01 |

### Limits

As a test, six supercells were drawn from the harmonic phonons' own distribution of displacements, with zero-point motion. This is the rms force that the harmonic constants miss in them, as a share of the whole, at the first of 100, 300 and 600 K where it passes 40%. A large share need not shift an element's mean frequency much.

| T (K) | All atoms of S13 | Pd | Fr |
| --- | --- | --- | --- |
| 300 | 27% | 24% | 47% |

The motion is harmonic, so the peaks are symmetric. These values have no error bar of their own. For these phonons DFT's structure of S13 was relaxed afresh in PET-MAD, which changed it by 6.1% in volume and up to 0.94 Å in an atom's place. The phonons are those of the result, which can differ from the search's structure too. As relaxed in the potential, S13 has only the symmetry P1 within the tolerance used, so tensors' entries that DFT's P-1 forbids, and small differences between its equal sites, shouldn't be trusted. This potential isn't exactly invariant under rotation, so that need not be a real distortion. For Fr in S13 47% of the rms force isn't harmonic at 300 K, so that element's motion is rough from there. No neutron scattering length is tabulated for Fr in pymatgen, so no G(r) is given for neutrons.

Relaxed in PET-MAD, S13 has the same structure as S116, with no atom over 0.03 Å from its counterpart. So these values are that one structure's, and can't tell those polymorphs apart.

## Optical properties of Fr3Pd5 in polymorph S13

It is one ordered structure, in space group P-1.

#### Set-up

The cell has 16 atoms, and these vectors in Å, which fix the axes x, y and z and all fractional coordinates: a₁ = (4.5469, 0.0026, -0.0052); a₂ = (2.0884, 10.6739, 0.0015); a₃ = (2.0898, 4.8767, 11.7310). The ground state is that of r²SCAN+rVV10 in VASP, at 600 eV on an 8×4×3 mesh, with 234 valence electrons.

```
       N       E                     dE             d eps       ncg     rms          rms(c)
DAV:   1    -0.581972238734E+03   -0.58197E+03   -0.43628E+00 18368   0.139E+01    0.268E+00
DAV:   2    -0.581968036636E+03    0.42021E-02   -0.19819E+00 23012   0.145E+01    0.386E+00
DAV:   3    -0.581849425808E+03    0.11861E+00   -0.91523E-01 22472   0.902E+00    0.239E+00
DAV:   4    -0.581839393015E+03    0.10033E-01   -0.16657E-01 23056   0.343E+00    0.172E+00
DAV:   5    -0.581839196191E+03    0.19682E-03   -0.75977E-02 20968   0.290E+00    0.748E-01
DAV:   6    -0.581836150203E+03    0.30460E-02   -0.68522E-02 20952   0.318E+00    0.500E-01
DAV:   7    -0.581833960087E+03    0.21901E-02   -0.31512E-02 23160   0.179E+00    0.276E-01
DAV:   8    -0.581833734172E+03    0.22592E-03   -0.66551E-03 24192   0.830E-01    0.175E-01
DAV:   9    -0.581833813519E+03   -0.79346E-04   -0.12648E-03 22952   0.298E-01    0.970E-02
DAV:  10    -0.581833833195E+03   -0.19676E-04   -0.32480E-04 22924   0.194E-01    0.374E-02
DAV:  11    -0.581833839249E+03   -0.60539E-05   -0.77986E-05 18000   0.112E-01    0.195E-02
DAV:  12    -0.581833847116E+03   -0.78670E-05   -0.18091E-05 10052   0.447E-02    0.915E-03
DAV:  13    -0.581833851644E+03   -0.45278E-05   -0.57895E-06  7936   0.319E-02
   1 F= -.58183385E+03 E0= -.58180841E+03  d E =-.508843E-01
```

Its density was then held while many empty bands were found on other meshes. ε₂ is the sum of the squared dipoles of all the vertical transitions at each energy, broadened by Gaussians of 0.2 eV, and ε₁ follows from it by the Kramers–Kronig relation. This treats electrons and holes as independent, so it has no excitons, no local fields and no transitions that need a phonon. These are the optical run's main settings.

```
ENCUT = 600
NBANDS = 285
ISMEAR = 0
SIGMA = 0.2
METAGGA = R2SCAN
LUSE_VDW = True
BPARAM = 11.95
CPARAM = 0.0093
ICHARG = 11
LOPTICS = True
OMEGAMAX = 120
NEDOS = 12001
CSHIFT = 0.01
```

#### Convergence

Bands cross the Fermi level, so there is no gap, and the free electrons screen light with a plasma energy ωp, which their velocities at the Fermi level set. The run has no spin. Magnetic order or a larger cell, which it doesn't allow, could open a gap. A run is complete up to its top band's lowest level, measured from the Fermi level, and VASP rounds the number of bands up to suit its processors.

On the 7×3×3 mesh VASP gives this tensor of ωp², in eV²:

```
 plasma frequency squared (from intraband transitions)
       7.361       0.450       0.422
       0.450       7.866     -10.289
       0.422     -10.289      23.298
```

On the 7×4×3 mesh VASP gives this tensor of ωp², in eV²:

```
 plasma frequency squared (from intraband transitions)
       9.210       0.192       0.038
       0.192       4.706      -4.528
       0.038      -4.528      12.256
```

On the 8×4×3 mesh VASP gives this tensor of ωp², in eV²:

```
 plasma frequency squared (from intraband transitions)
      10.116       0.029       0.127
       0.029       4.566      -4.283
       0.127      -4.283      11.538
```

| Mesh | Distinct points | Bands | Complete to (eV) | ωp² along x (eV²) | Along y | Along z |
| --- | --- | --- | --- | --- | --- | --- |
| 7×3×3 | 32 | 288 | 20.12 | 7.36 | 7.87 | 23.30 |
| 7×4×3 | 43 | 288 | 20.11 | 9.21 | 4.71 | 12.26 |
| 8×4×3 | 50 | 288 | 20.14 | 10.12 | 4.57 | 11.54 |

A metal's sums are rough, so the meshes are averaged. The free electrons add −ωp² / (ω (ω + iγ)) to the tensor, with an assumed damping γ of 0.1 eV. VASP's mean ωp² is 10.102 eV², whose root is 3.18 eV.

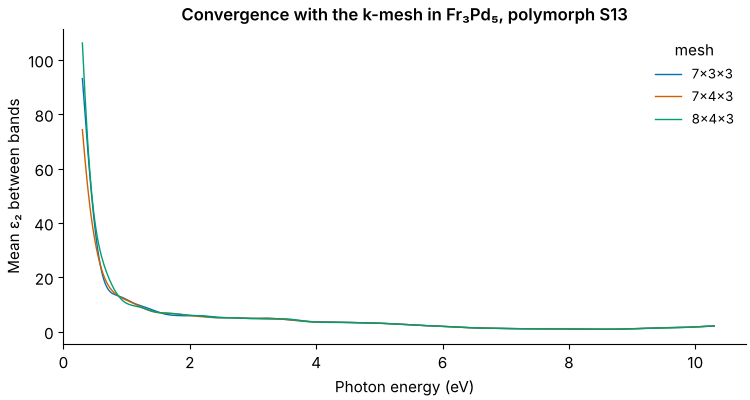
The mean ε₂ of transitions between bands on each k-mesh, as calculated, with no shift and no further smoothing.

#### The spectrum

 These are rows of VASP's imaginary part, every 0.1 eV and then every 0.5, on the 8×4×3 mesh, which has only the transitions between bands.

```
  frequency dependent IMAGINARY DIELECTRIC FUNCTION (independent particle, no local field effects) density-density
     E(ev)      X         Y         Z
    0.100000  191.655595   50.396682  114.854996
    0.200000  230.579480   61.107393  144.525296
    0.300000  167.553103   42.733956  108.402623
    0.400000  104.608904   23.578166   64.764543
    0.500000   68.658474   13.786824   37.901256
    0.600000   48.684155   10.246789   24.969056
    0.700000   34.936036    8.907727   18.508700
    0.800000   24.720594    7.981264   14.465238
    0.900000   18.312196    6.908574   11.707422
    1.000000   15.191889    5.933611   10.158507
    1.100000   13.697069    5.531632    9.624222
    1.200000   12.368585    5.516135    9.388514
    1.300000   10.842428    5.387518    8.882984
    1.400000    9.477102    5.066177    8.240590
    1.500000    8.559319    4.843097    7.850477
    1.600000    8.010375    4.889998    7.746048
    1.700000    7.608589    5.067007    7.553699
    1.800000    7.247767    5.224318    7.025903
    1.900000    6.918339    5.383322    6.383812
    2.000000    6.633502    5.556256    5.929660
    2.100000    6.355991    5.692387    5.679713
    2.200000    5.959594    5.745691    5.482984
    2.300000    5.406904    5.707954    5.252019
    2.400000    4.901261    5.670024    5.047744
    2.500000    4.635532    5.738363    4.970585
    2.600000    4.523199    5.893608    4.970508
    2.700000    4.376181    6.064253    4.890844
    2.800000    4.155877    6.222405    4.698878
    2.900000    3.935003    6.333355    4.494829
    3.000000    3.781951    6.341994    4.350531
    3.100000    3.710127    6.256000    4.253330
    3.200000    3.684154    6.166945    4.181604
    3.300000    3.688392    6.161132    4.180706
    3.400000    3.725222    6.199971    4.265606
    3.500000    3.741932    6.119975    4.315834
    3.600000    3.656269    5.835298    4.200990
    3.700000    3.445492    5.449458    3.936267
    3.800000    3.176223    5.101911    3.637425
    3.900000    2.933688    4.846402    3.394590
    4.000000    2.748450    4.696063    3.227865
    4.100000    2.617718    4.653225    3.110736
    4.200000    2.526966    4.682824    3.023281
    4.300000    2.447247    4.743811    2.989715
    4.400000    2.359086    4.823895    3.015533
    4.500000    2.265814    4.906905    3.029026
    4.600000    2.175793    4.972888    2.967039
    4.700000    2.082463    5.019126    2.854387
    4.800000    1.973334    5.031926    2.758200
    4.900000    1.852714    4.990164    2.707066
    5.000000    1.737417    4.902756    2.661733
    5.100000    1.637555    4.798013    2.572466
    5.200000    1.557345    4.680547    2.440694
    5.300000    1.497249    4.531072    2.294127
    5.400000    1.449866    4.339005    2.142728
    5.500000    1.406507    4.119320    1.991684
    5.600000    1.358841    3.905807    1.861673
    5.700000    1.304059    3.723976    1.769160
    5.800000    1.253123    3.570452    1.706590
    5.900000    1.211313    3.414074    1.649534
    6.000000    1.168139    3.221906    1.580012
    6.100000    1.118163    2.987841    1.499837
    6.200000    1.066486    2.729696    1.414317
    6.300000    1.018788    2.475085    1.323667
    6.400000    0.979378    2.249698    1.236870
    6.500000    0.950647    2.071442    1.169610
    6.600000    0.931105    1.944405    1.124860
    6.700000    0.915337    1.850700    1.088617
    6.800000    0.896493    1.770214    1.052483
    6.900000    0.873099    1.693937    1.022498
    7.000000    0.852930    1.614344    0.998959
    7.100000    0.840164    1.535421    0.976729
    7.200000    0.829981    1.478969    0.964409
    7.300000    0.823467    1.451791    0.974901
    7.400000    0.824185    1.434135    1.002396
    7.500000    0.826108    1.410156    1.024942
    7.600000    0.823666    1.377593    1.025472
    7.700000    0.820479    1.337004    1.005722
    7.800000    0.821685    1.291149    0.981627
    7.900000    0.825141    1.246640    0.966736
    8.000000    0.823420    1.207593    0.961082
    8.100000    0.815330    1.171587    0.954850
    8.200000    0.808886    1.137878    0.942944
    8.300000    0.805867    1.103459    0.928235
    8.400000    0.797224    1.059470    0.910847
    8.500000    0.784357    1.013963    0.891865
    8.600000    0.785511    0.989088    0.881667
    8.700000    0.816192    0.989636    0.891254
    8.800000    0.876122    1.001959    0.923929
    8.900000    0.952865    1.018047    0.976589
    9.000000    1.036763    1.043133    1.041771
    9.100000    1.134693    1.081182    1.112514
    9.200000    1.251150    1.130003    1.183011
    9.300000    1.363800    1.196053    1.252812
    9.400000    1.447587    1.288608    1.330962
    9.500000    1.497873    1.391165    1.416892
    9.600000    1.516916    1.465335    1.493557
    9.700000    1.520366    1.490622    1.554380
    9.800000    1.562626    1.487960    1.619588
    9.900000    1.703336    1.491544    1.704329
   10.000000    1.940310    1.515706    1.796421
   10.100000    2.200864    1.564220    1.892401
   10.200000    2.395448    1.639326    2.004416
   10.300000    2.473936    1.730328    2.116559
   10.500000    2.329902    1.867988    2.197396
   11.000000    2.283829    2.034835    2.308636
   11.500000    2.906028    2.447509    2.581256
   12.000000    2.520647    1.991446    2.106733
   12.500000    2.429297    2.043368    2.280592
   13.000000    2.203236    1.962295    2.259730
   13.500000    1.986079    1.910096    1.936471
   14.000000    1.622119    1.421189    1.485144
   14.500000    1.492748    1.367908    1.416457
   15.000000    1.258392    1.373294    1.516186
   15.500000    1.361782    1.487518    1.528449
   16.000000    1.383511    1.411926    1.543859
   16.500000    1.370354    1.371540    1.520538
   17.000000    1.207545    1.214038    1.313525
   17.500000    1.078543    1.151363    1.246337
   18.000000    1.727533    1.008965    1.117322
   18.500000    1.075589    0.898800    0.987225
   19.000000    0.895625    0.916945    0.956185
   19.500000    0.942192    0.913904    0.952507
   20.000000    1.104437    0.853903    0.889268
```

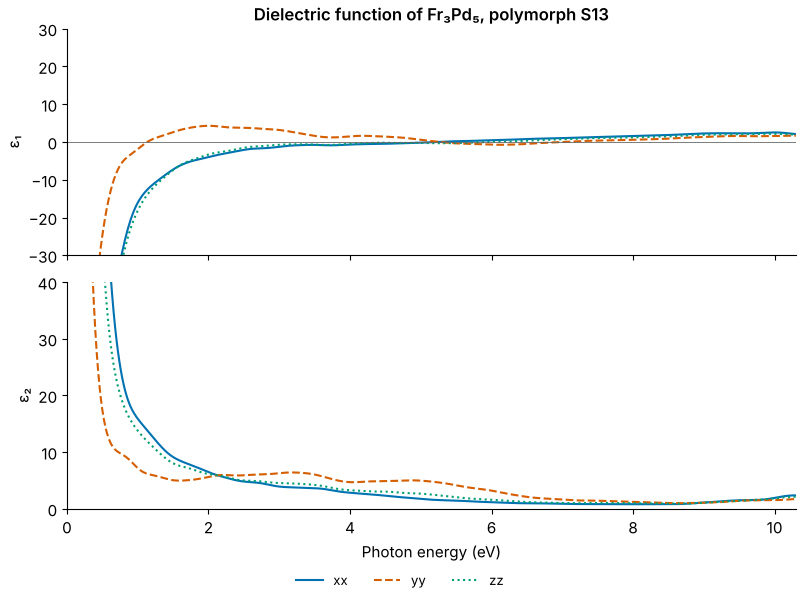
The real (top) and imaginary (bottom) diagonal parts of the dielectric tensor from independent transitions in r²SCAN+rVV10, with the free electrons' term. It is drawn from 0.1 eV, with the scales cut.

The table gives the tensor that results, in the axes above, each value as a mean over 0.02 eV. The complex index is n + ik = √ε, the absorption coefficient is α = 4πk/λ, and the reflectance face on is |(√ε − 1)/(√ε + 1)|². In the table n, k and α are those of the mean of the tensor's diagonal, and R is the mean over its three principal polarisations.

| Energy (eV) | ε₁ xx | ε₁ yy | ε₁ zz | ε₂ xx | ε₂ yy | ε₂ zz | n | k | α (1/µm) | R (%) |
| --- | --- | --- | --- | --- | --- | --- | --- | --- | --- | --- |
| 0.2 | -91.72 | -89.08 | -260.61 | 235.20 | 123.22 | 300.17 | 7.653 | 14.342 | 29.07 | 86.3 |
| 0.3 | -69.84 | -60.52 | -166.67 | 156.59 | 63.25 | 154.88 | 5.494 | 11.367 | 34.56 | 85.0 |
| 0.4 | -66.59 | -40.83 | -116.50 | 106.45 | 31.64 | 83.11 | 3.891 | 9.475 | 38.41 | 84.3 |
| 0.5 | -59.90 | -24.80 | -80.41 | 69.48 | 17.45 | 47.75 | 2.827 | 7.939 | 40.23 | 82.5 |
| 0.6 | -48.72 | -14.29 | -56.00 | 44.47 | 12.08 | 30.96 | 2.187 | 6.667 | 40.55 | 78.8 |
| 0.7 | -37.04 | -8.14 | -40.10 | 29.83 | 10.23 | 22.72 | 1.854 | 5.645 | 40.05 | 74.2 |
| 0.8 | -27.49 | -4.96 | -29.76 | 21.98 | 9.44 | 18.30 | 1.704 | 4.862 | 39.42 | 70.4 |
| 0.9 | -20.58 | -3.31 | -22.87 | 18.00 | 8.42 | 15.61 | 1.639 | 4.275 | 39.00 | 67.1 |
| 1.0 | -16.10 | -1.90 | -18.17 | 15.89 | 7.17 | 13.78 | 1.605 | 3.825 | 38.77 | 63.3 |
| 1.1 | -13.35 | -0.44 | -14.88 | 14.34 | 6.33 | 12.36 | 1.585 | 3.474 | 38.73 | 59.8 |
| 1.2 | -11.49 | 0.66 | -12.49 | 12.85 | 5.95 | 11.11 | 1.560 | 3.195 | 38.86 | 57.3 |
| 1.3 | -9.98 | 1.36 | -10.61 | 11.39 | 5.65 | 9.93 | 1.522 | 2.954 | 38.92 | 55.3 |
| 1.4 | -8.58 | 1.96 | -8.96 | 10.10 | 5.30 | 8.85 | 1.485 | 2.720 | 38.60 | 53.1 |
| 1.5 | -7.29 | 2.59 | -7.43 | 9.13 | 5.03 | 8.03 | 1.481 | 2.497 | 37.96 | 50.7 |
| 1.6 | -6.23 | 3.18 | -6.14 | 8.47 | 4.96 | 7.54 | 1.511 | 2.313 | 37.51 | 48.5 |
| 1.7 | -5.45 | 3.62 | -5.23 | 7.96 | 5.02 | 7.22 | 1.546 | 2.178 | 37.53 | 46.8 |
| 1.8 | -4.89 | 3.95 | -4.57 | 7.49 | 5.15 | 6.84 | 1.567 | 2.072 | 37.79 | 45.5 |
| 1.9 | -4.45 | 4.19 | -3.94 | 6.98 | 5.35 | 6.43 | 1.582 | 1.976 | 38.05 | 44.3 |
| 2.0 | -4.01 | 4.28 | -3.33 | 6.46 | 5.61 | 6.14 | 1.602 | 1.894 | 38.39 | 43.1 |
| 2.1 | -3.56 | 4.20 | -2.88 | 6.01 | 5.85 | 5.95 | 1.618 | 1.835 | 39.05 | 41.9 |
| 2.2 | -3.17 | 4.00 | -2.59 | 5.65 | 5.96 | 5.72 | 1.616 | 1.787 | 39.85 | 40.8 |
| 2.3 | -2.82 | 3.84 | -2.30 | 5.30 | 5.92 | 5.41 | 1.603 | 1.730 | 40.32 | 39.6 |
| 2.4 | -2.45 | 3.79 | -1.93 | 5.00 | 5.87 | 5.13 | 1.603 | 1.663 | 40.45 | 38.1 |
| 2.5 | -2.09 | 3.77 | -1.55 | 4.80 | 5.90 | 4.98 | 1.623 | 1.610 | 40.80 | 36.5 |
| 2.6 | -1.84 | 3.69 | -1.28 | 4.70 | 5.98 | 4.94 | 1.643 | 1.584 | 41.75 | 35.4 |
| 2.7 | -1.72 | 3.57 | -1.14 | 4.58 | 6.04 | 4.88 | 1.644 | 1.571 | 42.99 | 34.9 |
| 2.8 | -1.64 | 3.45 | -1.03 | 4.38 | 6.08 | 4.75 | 1.633 | 1.552 | 44.03 | 34.4 |
| 2.9 | -1.49 | 3.34 | -0.88 | 4.11 | 6.15 | 4.61 | 1.626 | 1.525 | 44.82 | 33.7 |
| 3.0 | -1.27 | 3.17 | -0.73 | 3.91 | 6.27 | 4.54 | 1.630 | 1.505 | 45.76 | 32.8 |
| 3.1 | -1.06 | 2.91 | -0.64 | 3.81 | 6.37 | 4.51 | 1.631 | 1.502 | 47.18 | 32.2 |
| 3.2 | -0.92 | 2.59 | -0.62 | 3.76 | 6.40 | 4.46 | 1.618 | 1.506 | 48.86 | 31.8 |
| 3.3 | -0.84 | 2.26 | -0.62 | 3.71 | 6.35 | 4.39 | 1.596 | 1.509 | 50.48 | 31.6 |
| 3.4 | -0.78 | 1.93 | -0.64 | 3.66 | 6.24 | 4.31 | 1.567 | 1.511 | 52.08 | 31.4 |
| 3.5 | -0.77 | 1.61 | -0.69 | 3.62 | 6.04 | 4.21 | 1.528 | 1.512 | 53.65 | 31.4 |
| 3.6 | -0.83 | 1.35 | -0.77 | 3.53 | 5.73 | 4.04 | 1.476 | 1.503 | 54.85 | 31.4 |
| 3.7 | -0.89 | 1.22 | -0.80 | 3.35 | 5.38 | 3.81 | 1.419 | 1.473 | 55.23 | 31.1 |
| 3.8 | -0.87 | 1.22 | -0.74 | 3.13 | 5.06 | 3.56 | 1.377 | 1.422 | 54.76 | 30.2 |
| 3.9 | -0.78 | 1.33 | -0.60 | 2.95 | 4.82 | 3.37 | 1.359 | 1.366 | 53.98 | 29.0 |
| 4.0 | -0.69 | 1.48 | -0.47 | 2.82 | 4.69 | 3.26 | 1.360 | 1.321 | 53.55 | 27.9 |
| 4.1 | -0.62 | 1.60 | -0.39 | 2.72 | 4.69 | 3.19 | 1.367 | 1.293 | 53.74 | 27.2 |
| 4.2 | -0.57 | 1.63 | -0.32 | 2.63 | 4.77 | 3.12 | 1.371 | 1.278 | 54.42 | 26.8 |
| 4.3 | -0.54 | 1.57 | -0.25 | 2.53 | 4.83 | 3.05 | 1.368 | 1.269 | 55.30 | 26.4 |
| 4.4 | -0.52 | 1.49 | -0.19 | 2.42 | 4.86 | 3.04 | 1.362 | 1.262 | 56.29 | 26.2 |
| 4.5 | -0.48 | 1.41 | -0.20 | 2.29 | 4.88 | 3.03 | 1.351 | 1.258 | 57.39 | 26.1 |
| 4.6 | -0.43 | 1.32 | -0.25 | 2.17 | 4.91 | 2.96 | 1.335 | 1.253 | 58.40 | 26.0 |
| 4.7 | -0.37 | 1.20 | -0.26 | 2.06 | 4.95 | 2.85 | 1.319 | 1.245 | 59.30 | 25.7 |
| 4.8 | -0.32 | 1.04 | -0.23 | 1.95 | 5.00 | 2.76 | 1.305 | 1.240 | 60.33 | 25.4 |
| 4.9 | -0.26 | 0.82 | -0.21 | 1.84 | 5.01 | 2.71 | 1.285 | 1.240 | 61.59 | 25.2 |
| 5.0 | -0.19 | 0.58 | -0.25 | 1.73 | 4.96 | 2.66 | 1.258 | 1.239 | 62.79 | 25.1 |
| 5.1 | -0.10 | 0.35 | -0.30 | 1.64 | 4.86 | 2.56 | 1.225 | 1.232 | 63.68 | 24.8 |
| 5.2 | -0.01 | 0.14 | -0.33 | 1.56 | 4.73 | 2.44 | 1.192 | 1.219 | 64.26 | 24.4 |
| 5.3 | 0.08 | -0.06 | -0.33 | 1.51 | 4.57 | 2.30 | 1.160 | 1.204 | 64.65 | 23.9 |
| 5.4 | 0.14 | -0.24 | -0.32 | 1.48 | 4.37 | 2.16 | 1.126 | 1.185 | 64.87 | 23.5 |
| 5.5 | 0.19 | -0.37 | -0.28 | 1.44 | 4.14 | 2.02 | 1.091 | 1.160 | 64.68 | 23.0 |
| 5.6 | 0.22 | -0.45 | -0.22 | 1.38 | 3.90 | 1.89 | 1.060 | 1.128 | 64.00 | 22.3 |
| 5.7 | 0.28 | -0.48 | -0.14 | 1.30 | 3.71 | 1.79 | 1.039 | 1.092 | 63.12 | 21.4 |
| 5.8 | 0.34 | -0.52 | -0.07 | 1.24 | 3.56 | 1.72 | 1.023 | 1.063 | 62.48 | 20.5 |
| 5.9 | 0.41 | -0.61 | -0.02 | 1.20 | 3.40 | 1.66 | 1.004 | 1.039 | 62.15 | 19.9 |
| 6.0 | 0.46 | -0.70 | 0.02 | 1.16 | 3.20 | 1.59 | 0.978 | 1.014 | 61.68 | 19.5 |
| 6.1 | 0.51 | -0.74 | 0.05 | 1.12 | 2.95 | 1.51 | 0.949 | 0.980 | 60.60 | 19.0 |
| 6.2 | 0.56 | -0.73 | 0.10 | 1.06 | 2.71 | 1.41 | 0.923 | 0.936 | 58.81 | 18.2 |
| 6.3 | 0.63 | -0.69 | 0.17 | 1.01 | 2.48 | 1.32 | 0.906 | 0.885 | 56.52 | 17.1 |
| 6.4 | 0.71 | -0.62 | 0.25 | 0.98 | 2.28 | 1.24 | 0.899 | 0.833 | 54.00 | 15.9 |
| 6.5 | 0.79 | -0.51 | 0.34 | 0.96 | 2.09 | 1.18 | 0.902 | 0.782 | 51.52 | 14.7 |
| 6.6 | 0.84 | -0.39 | 0.42 | 0.96 | 1.95 | 1.13 | 0.913 | 0.737 | 49.31 | 13.5 |
| 6.7 | 0.88 | -0.27 | 0.50 | 0.95 | 1.85 | 1.09 | 0.926 | 0.699 | 47.45 | 12.3 |
| 6.8 | 0.92 | -0.17 | 0.58 | 0.92 | 1.77 | 1.06 | 0.940 | 0.666 | 45.87 | 11.3 |
| 6.9 | 0.96 | -0.10 | 0.65 | 0.89 | 1.71 | 1.03 | 0.953 | 0.635 | 44.40 | 10.5 |
| 7.0 | 1.02 | -0.04 | 0.72 | 0.86 | 1.63 | 1.01 | 0.966 | 0.603 | 42.81 | 9.7 |
| 7.1 | 1.09 | 0.04 | 0.79 | 0.84 | 1.54 | 0.99 | 0.983 | 0.570 | 41.04 | 8.9 |
| 7.2 | 1.14 | 0.15 | 0.87 | 0.83 | 1.47 | 0.97 | 1.008 | 0.541 | 39.49 | 8.0 |
| 7.3 | 1.20 | 0.25 | 0.95 | 0.82 | 1.45 | 0.98 | 1.036 | 0.522 | 38.65 | 7.4 |
| 7.4 | 1.25 | 0.31 | 1.01 | 0.81 | 1.44 | 1.00 | 1.059 | 0.512 | 38.43 | 7.1 |
| 7.5 | 1.31 | 0.35 | 1.04 | 0.81 | 1.42 | 1.02 | 1.074 | 0.503 | 38.27 | 6.9 |
| 7.6 | 1.36 | 0.39 | 1.07 | 0.81 | 1.38 | 1.02 | 1.087 | 0.492 | 37.93 | 6.7 |
| 7.7 | 1.41 | 0.44 | 1.09 | 0.81 | 1.34 | 1.01 | 1.099 | 0.480 | 37.44 | 6.4 |
| 7.8 | 1.45 | 0.48 | 1.13 | 0.81 | 1.30 | 0.99 | 1.111 | 0.466 | 36.82 | 6.1 |
| 7.9 | 1.50 | 0.52 | 1.17 | 0.81 | 1.26 | 0.98 | 1.125 | 0.450 | 36.06 | 5.8 |
| 8.0 | 1.54 | 0.57 | 1.22 | 0.80 | 1.22 | 0.97 | 1.141 | 0.435 | 35.30 | 5.5 |
| 8.1 | 1.60 | 0.62 | 1.26 | 0.79 | 1.18 | 0.96 | 1.158 | 0.421 | 34.60 | 5.2 |
| 8.2 | 1.66 | 0.68 | 1.31 | 0.80 | 1.13 | 0.95 | 1.175 | 0.408 | 33.95 | 5.0 |
| 8.3 | 1.71 | 0.74 | 1.35 | 0.80 | 1.09 | 0.94 | 1.193 | 0.396 | 33.28 | 4.8 |
| 8.4 | 1.77 | 0.80 | 1.40 | 0.80 | 1.05 | 0.92 | 1.212 | 0.381 | 32.42 | 4.5 |
| 8.5 | 1.84 | 0.89 | 1.46 | 0.80 | 1.01 | 0.90 | 1.237 | 0.364 | 31.38 | 4.3 |
| 8.6 | 1.93 | 0.98 | 1.55 | 0.81 | 0.99 | 0.88 | 1.270 | 0.351 | 30.59 | 4.3 |
| 8.7 | 2.04 | 1.08 | 1.65 | 0.84 | 0.99 | 0.89 | 1.307 | 0.346 | 30.55 | 4.4 |
| 8.8 | 2.13 | 1.17 | 1.75 | 0.91 | 1.00 | 0.92 | 1.345 | 0.352 | 31.38 | 4.7 |
| 8.9 | 2.20 | 1.25 | 1.84 | 1.00 | 1.03 | 0.99 | 1.378 | 0.365 | 32.92 | 5.1 |
| 9.0 | 2.25 | 1.33 | 1.90 | 1.09 | 1.06 | 1.07 | 1.405 | 0.382 | 34.85 | 5.5 |
| 9.1 | 2.29 | 1.40 | 1.94 | 1.18 | 1.10 | 1.14 | 1.427 | 0.400 | 36.92 | 5.8 |
| 9.2 | 2.31 | 1.47 | 1.98 | 1.28 | 1.15 | 1.21 | 1.447 | 0.419 | 39.08 | 6.2 |
| 9.3 | 2.31 | 1.53 | 2.01 | 1.37 | 1.22 | 1.27 | 1.464 | 0.439 | 41.40 | 6.6 |
| 9.4 | 2.30 | 1.57 | 2.03 | 1.44 | 1.31 | 1.34 | 1.477 | 0.461 | 43.94 | 7.0 |
| 9.5 | 2.28 | 1.57 | 2.05 | 1.49 | 1.40 | 1.41 | 1.484 | 0.483 | 46.51 | 7.4 |
| 9.6 | 2.28 | 1.54 | 2.06 | 1.52 | 1.46 | 1.47 | 1.486 | 0.499 | 48.55 | 7.7 |
| 9.7 | 2.30 | 1.52 | 2.09 | 1.54 | 1.47 | 1.52 | 1.492 | 0.506 | 49.79 | 7.9 |
| 9.8 | 2.39 | 1.52 | 2.13 | 1.58 | 1.48 | 1.59 | 1.509 | 0.514 | 51.03 | 8.1 |
| 9.9 | 2.49 | 1.55 | 2.17 | 1.70 | 1.49 | 1.71 | 1.533 | 0.533 | 53.46 | 8.6 |
| 10.0 | 2.53 | 1.59 | 2.15 | 1.91 | 1.51 | 1.84 | 1.552 | 0.566 | 57.35 | 9.2 |
| 10.1 | 2.46 | 1.63 | 2.10 | 2.15 | 1.56 | 1.96 | 1.558 | 0.606 | 62.01 | 9.8 |
| 10.2 | 2.28 | 1.67 | 2.02 | 2.31 | 1.63 | 2.05 | 1.551 | 0.644 | 66.55 | 10.3 |
| 10.5 | 1.86 | 1.60 | 1.77 | 2.28 | 1.88 | 2.16 | 1.496 | 0.704 | 74.89 | 11.0 |
| 11.0 | 1.91 | 1.53 | 1.66 | 2.33 | 2.00 | 2.30 | 1.497 | 0.738 | 82.32 | 11.7 |
| 11.5 | 1.43 | 1.01 | 1.11 | 2.89 | 2.45 | 2.58 | 1.428 | 0.925 | 107.80 | 15.4 |
| 12.0 | 0.95 | 0.77 | 0.89 | 2.50 | 2.00 | 2.10 | 1.271 | 0.864 | 105.13 | 13.9 |
| 12.5 | 0.54 | 0.83 | 0.87 | 2.42 | 2.06 | 2.29 | 1.251 | 0.904 | 114.48 | 15.0 |
| 13.0 | 0.45 | 0.54 | 0.60 | 2.17 | 1.96 | 2.25 | 1.166 | 0.911 | 120.06 | 15.5 |
| 13.5 | 0.16 | 0.29 | 0.08 | 2.03 | 1.91 | 1.92 | 1.034 | 0.944 | 129.19 | 17.8 |
| 14.0 | 0.18 | 0.16 | 0.29 | 1.65 | 1.44 | 1.51 | 0.936 | 0.817 | 115.96 | 15.2 |
| 14.5 | 0.19 | 0.43 | 0.47 | 1.48 | 1.36 | 1.41 | 0.956 | 0.741 | 108.88 | 12.7 |
| 15.0 | 0.34 | 0.50 | 0.49 | 1.27 | 1.38 | 1.53 | 0.976 | 0.714 | 108.61 | 11.6 |
| 15.5 | 0.49 | 0.44 | 0.46 | 1.29 | 1.47 | 1.51 | 0.990 | 0.719 | 113.00 | 11.6 |
| 16.0 | 0.51 | 0.29 | 0.35 | 1.36 | 1.42 | 1.56 | 0.970 | 0.746 | 120.97 | 12.6 |
| 16.5 | 0.36 | 0.23 | 0.21 | 1.43 | 1.40 | 1.52 | 0.934 | 0.777 | 129.86 | 14.0 |
| 17.0 | 0.20 | 0.15 | 0.13 | 1.30 | 1.22 | 1.33 | 0.852 | 0.753 | 129.73 | 14.7 |
| 17.5 | 0.35 | 0.13 | 0.10 | 1.11 | 1.14 | 1.22 | 0.826 | 0.702 | 124.45 | 13.7 |
| 18.0 | 0.41 | 0.09 | 0.10 | 1.36 | 1.01 | 1.11 | 0.829 | 0.700 | 127.72 | 14.0 |
| 18.5 | 0.08 | 0.17 | 0.10 | 1.18 | 0.91 | 1.01 | 0.758 | 0.680 | 127.47 | 14.6 |
| 19.0 | 0.07 | 0.22 | 0.15 | 1.13 | 0.91 | 0.95 | 0.760 | 0.656 | 126.41 | 13.8 |
| 19.5 | -0.02 | 0.18 | 0.14 | 0.97 | 0.91 | 0.96 | 0.725 | 0.653 | 129.01 | 14.8 |
| 20.0 | 0.02 | 0.15 | 0.11 | 0.88 | 0.86 | 0.88 | 0.697 | 0.627 | 127.16 | 14.9 |

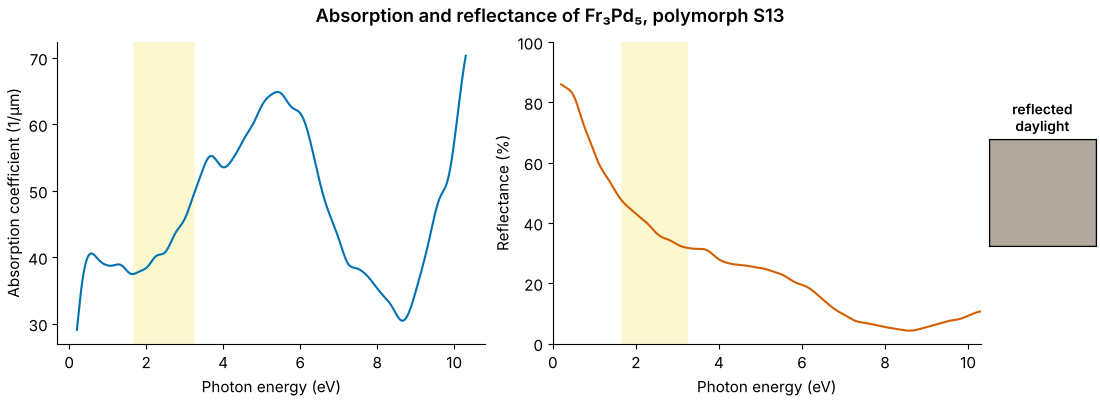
The absorption coefficient of the mean permittivity (left), and the reflectance face on as a mean over polarisations, smoothed by 0.05 eV (middle). Yellow marks the visible range. The square is the colour of reflected daylight.

Reflected daylight has the CIELAB coordinates L* 70, a* 1, b* 7, which is grey.

#### Energy loss and films

A fast electron loses energy in proportion to −Im(1/ε), which peaks at a plasmon, where ε₁ passes through zero. A peak at which ε₁ stays far from zero comes from transitions between bands, and the main plasmon can lie above the range shown. Local fields, which are left out, move such peaks. The curve is highest near the end of its range, and isn't reliable there, since local fields can damp such a rise strongly and the calculated bands are running out.

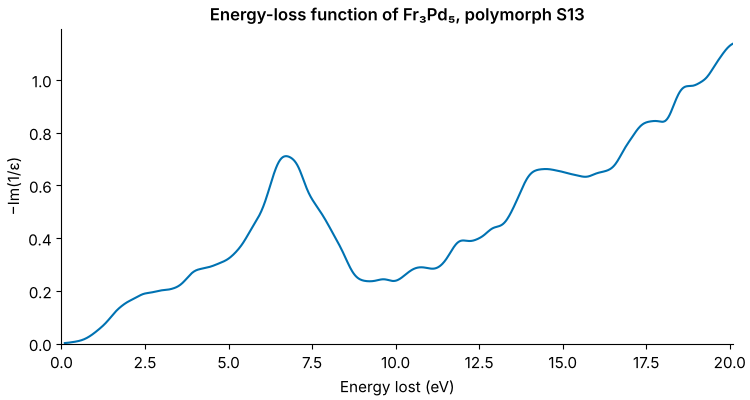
The loss function of the mean permittivity, as fast electrons would see it at small angles, smoothed by 0.1 eV.

| Peak (eV) | −Im(1/ε) | ε₁ there | ε₂ there |
| --- | --- | --- | --- |
| 6.72 | 0.71 | 0.38 | 1.29 |

A free-standing film of thickness d passes the share |(1 − r²) e^(iδ) / (1 − r² e^(2iδ))|² of the light, with r = (√ε − 1)/(√ε + 1) and δ = 2π √ε d/λ. The table gives it in %, for the mean permittivity.

| Wavelength (nm) | 5 nm | 20 nm | 50 nm |
| --- | --- | --- | --- |
| 193 | 79.3 | 40.7 | 9.1 |
| 248 | 69.4 | 28.3 | 4.9 |
| 355 | 68.7 | 28.7 | 6.6 |
| 405 | 70.6 | 31.5 | 8.7 |
| 486 | 73.2 | 34.9 | 11.0 |
| 589 | 74.4 | 36.3 | 11.7 |
| 656 | 75.4 | 37.4 | 12.3 |
| 1064 | 74.2 | 33.6 | 9.4 |
| 1550 | 70.7 | 27.0 | 6.3 |
| 2500 | 55.9 | 14.4 | 2.7 |

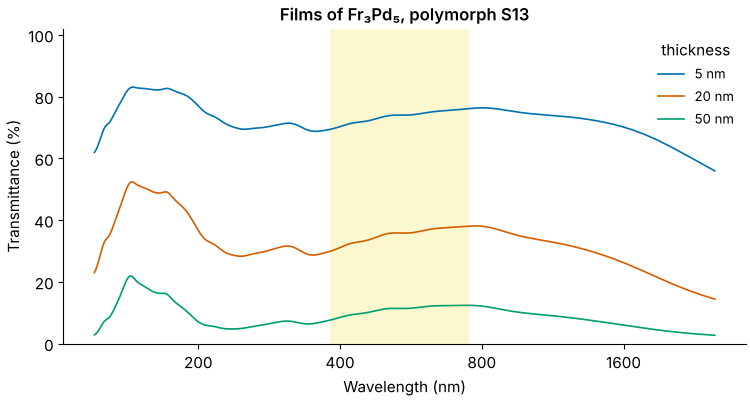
The transmittance of free-standing films of fine grains. Yellow marks the visible range.

#### Error bars

Each value was found again on each mesh alone. Its error bar is their standard deviation. The meshes are close to each other, and all have the same count along a₃, so that covers only part of the sampling's error, and not the smearing, the functional or the assumed damping.

|  | Value | 7×3×3 | 7×4×3 | 8×4×3 | ± |
| --- | --- | --- | --- | --- | --- |
| Plasma edge along x, where ε₁ first rises through zero (eV) | 5.21 | 5.06 | 5.14 | 5.46 | 0.21 |
| Plasma edge along y, where ε₁ first rises through zero (eV) | 1.14 | 1.36 | 1.01 | 1.03 | 0.19 |
| Plasma edge along z, where ε₁ first rises through zero (eV) | 5.95 | 6.35 | 4.26 | 4.29 | 1.19 |
| Plasma energy of the free electrons, as a root mean square (eV) | 3.18 | 3.58 | 2.95 | 2.96 | 0.36 |
| Least principal plasma energy (eV) | 1.61 | 1.63 | 1.61 | 1.59 | 0.02 |
| Greatest principal plasma energy (eV) | 4.34 | 5.33 | 3.79 | 3.68 | 0.92 |
| Reflectance at 450 nm (%) | 34.6 | 36.3 | 32.5 | 35.6 | 2.0 |
| Reflectance at 589 nm (%) | 41.8 | 43.5 | 39.8 | 41.7 | 1.8 |
| Reflectance at 1550 nm (%) | 70.4 | 71.9 | 66.5 | 71.2 | 2.9 |

#### Limits

The filling is smeared by 0.2 eV, which lowers the plasma energy of a band not much wider than that. The error bars don't cover it.

The plasma energy isn't converged with the k-mesh, and so neither is the infrared.

n, k, α, the loss function and the films use the plain mean of ε, which is rough wherever ε₁ has unlike signs along the axes.



Further known sources of error: the limited number of empty bands.

## Fermi surface and conduction of Fr3Pd5 (S13)

The bands are VASP's, in r²SCAN, with a Hubbard U where the polymorph has one.

The values are those of state S13, which stands for the polymorph.

The cell, in Å, is the one relaxed in r²SCAN+rVV10, with 16 atoms. Tensors are in its Cartesian frame.

```
    4.5491     0.0028     0.0050
   -0.0123     9.9875     0.0137
   -0.0115    -4.6312    12.2205
```

The density was found in r²SCAN without spin polarisation or U, in VASP, with plane waves to 500 eV on a 7×4×3 mesh. The levels were then calculated on a 16×8×6 mesh, at 388 distinct points, and BoltzTraP2's Fourier series carried them to a 125×55×45 one. All that took 3558 s on 16 CPUs (AMD EPYC). These are the levels of the 8 bands that come nearest to the Fermi level, in eV from VASP's value of it, at the 120 points where one is nearest.

| k | Band 113 | Band 114 | Band 115 | Band 116 | Band 117 | Band 118 | Band 119 | Band 120 |
| --- | --- | --- | --- | --- | --- | --- | --- | --- |
| (0.375, 0.5, 0.333) | −0.693 | −0.354 | −0.281 | 0.000 | 0.048 | 0.179 | 0.233 | 0.419 |
| (−0.375, 0.5, 0.333) | −0.693 | −0.354 | −0.281 | 0.000 | 0.048 | 0.179 | 0.233 | 0.419 |
| (0.5, −0.125, 0.167) | −0.255 | −0.254 | 0.001 | 0.002 | 0.250 | 0.251 | 0.566 | 0.567 |
| (0.188, 0.375, 0.333) | −0.778 | −0.736 | −0.709 | −0.597 | −0.307 | −0.135 | −0.002 | 0.532 |
| (−0.188, 0.375, 0.333) | −0.778 | −0.736 | −0.709 | −0.597 | −0.307 | −0.135 | −0.002 | 0.533 |
| (0.188, 0.5, 0.333) | −0.778 | −0.736 | −0.708 | −0.603 | −0.276 | −0.122 | 0.003 | 0.315 |
| (−0.188, 0.5, 0.333) | −0.778 | −0.736 | −0.708 | −0.603 | −0.277 | −0.123 | 0.003 | 0.315 |
| (0.125, −0.375, 0.333) | −0.813 | −0.809 | −0.744 | −0.488 | −0.256 | −0.062 | 0.003 | 0.111 |
| (−0.125, −0.375, 0.333) | −0.813 | −0.809 | −0.744 | −0.487 | −0.257 | −0.062 | 0.003 | 0.111 |
| (0.125, −0.25, 0.333) | −0.814 | −0.808 | −0.746 | −0.481 | −0.097 | −0.003 | 0.057 | 0.102 |
| (−0.125, −0.25, 0.333) | −0.814 | −0.808 | −0.746 | −0.481 | −0.097 | −0.003 | 0.056 | 0.102 |
| (0.438, 0, 0.167) | −0.379 | −0.351 | −0.112 | −0.005 | 0.118 | 0.288 | 0.566 | 0.860 |
| (−0.438, 0, 0.167) | −0.379 | −0.351 | −0.111 | −0.005 | 0.118 | 0.288 | 0.566 | 0.861 |
| (0.438, 0.5, 0.333) | −0.608 | −0.400 | −0.328 | −0.005 | 0.265 | 0.313 | 0.358 | 0.627 |
| (−0.438, 0.5, 0.333) | −0.608 | −0.400 | −0.328 | −0.005 | 0.265 | 0.313 | 0.358 | 0.627 |
| (0.375, −0.375, 0.333) | −0.690 | −0.357 | −0.269 | −0.005 | 0.054 | 0.177 | 0.224 | 0.471 |
| (−0.375, −0.375, 0.333) | −0.690 | −0.357 | −0.269 | −0.005 | 0.054 | 0.177 | 0.225 | 0.471 |
| (−0.188, −0.375, 0.333) | −0.777 | −0.735 | −0.710 | −0.603 | −0.217 | −0.029 | 0.005 | 0.206 |
| (0.375, −0.25, 0.333) | −0.682 | −0.355 | −0.250 | 0.005 | 0.062 | 0.177 | 0.245 | 0.569 |
| (0.188, −0.25, 0.167) | −0.840 | −0.782 | −0.749 | −0.661 | −0.006 | 0.066 | 0.360 | 0.537 |
| (0.438, 0.375, 0.333) | −0.609 | −0.389 | −0.312 | −0.006 | 0.266 | 0.325 | 0.358 | 0.662 |
| (−0.438, 0.375, 0.333) | −0.609 | −0.390 | −0.312 | −0.006 | 0.266 | 0.325 | 0.358 | 0.662 |
| (0.188, −0.375, 0.333) | −0.777 | −0.736 | −0.710 | −0.603 | −0.216 | −0.029 | 0.006 | 0.206 |
| (−0.375, −0.25, 0.333) | −0.683 | −0.355 | −0.250 | 0.006 | 0.062 | 0.176 | 0.246 | 0.569 |
| (−0.188, −0.25, 0.167) | −0.840 | −0.782 | −0.749 | −0.661 | −0.007 | 0.066 | 0.360 | 0.538 |
| (0.188, 0.125, 0.167) | −0.833 | −0.780 | −0.750 | −0.655 | 0.008 | 0.122 | 0.371 | 0.881 |
| (−0.188, 0.125, 0.167) | −0.833 | −0.780 | −0.750 | −0.655 | 0.008 | 0.123 | 0.371 | 0.880 |
| (0.125, 0, 0.333) | −0.816 | −0.808 | −0.746 | −0.474 | −0.079 | 0.008 | 0.232 | 0.429 |
| (−0.125, 0, 0.333) | −0.816 | −0.808 | −0.746 | −0.474 | −0.079 | 0.008 | 0.232 | 0.429 |
| (0.125, 0.5, 0.333) | −0.814 | −0.809 | −0.743 | −0.497 | −0.403 | −0.009 | 0.020 | 0.172 |
| (−0.125, 0.5, 0.333) | −0.814 | −0.809 | −0.743 | −0.497 | −0.404 | −0.009 | 0.020 | 0.173 |
| (0.438, 0, 0.5) | −0.658 | −0.571 | −0.098 | −0.009 | 0.346 | 0.350 | 0.478 | 0.634 |
| (0.188, 0.25, 0.5) | −0.737 | −0.704 | −0.571 | −0.439 | −0.423 | −0.376 | 0.009 | 0.547 |
| (−0.188, 0.25, 0.5) | −0.737 | −0.704 | −0.571 | −0.439 | −0.423 | −0.376 | 0.009 | 0.548 |
| (0.188, 0.5, 0.5) | −0.737 | −0.702 | −0.556 | −0.461 | −0.427 | −0.366 | 0.009 | 0.075 |
| (0, 0, 0.333) | −0.861 | −0.798 | −0.744 | −0.333 | −0.084 | −0.010 | 0.169 | 0.270 |
| (0.5, 0.25, 0) | −0.023 | −0.023 | −0.011 | −0.011 | 0.134 | 0.134 | 0.424 | 0.425 |
| (0.5, 0.125, 0.167) | −0.259 | −0.258 | −0.012 | −0.011 | 0.254 | 0.255 | 0.551 | 0.553 |
| (0.5, 0, 0.167) | −0.254 | −0.253 | 0.012 | 0.013 | 0.252 | 0.253 | 0.582 | 0.583 |
| (0.125, −0.125, 0.333) | −0.815 | −0.808 | −0.747 | −0.476 | −0.075 | 0.012 | 0.175 | 0.373 |
| (−0.125, −0.125, 0.333) | −0.815 | −0.808 | −0.747 | −0.476 | −0.075 | 0.012 | 0.174 | 0.372 |
| (0.312, 0.5, 0) | −0.505 | −0.504 | −0.398 | −0.190 | −0.146 | −0.013 | 0.291 | 0.886 |
| (0.438, −0.125, 0.167) | −0.382 | −0.347 | −0.118 | −0.013 | 0.115 | 0.288 | 0.527 | 0.863 |
| (0.438, 0.125, 0.5) | −0.660 | −0.575 | −0.123 | −0.013 | 0.347 | 0.351 | 0.472 | 0.594 |
| (−0.438, 0.125, 0.5) | −0.660 | −0.575 | −0.123 | −0.013 | 0.347 | 0.351 | 0.471 | 0.593 |
| (−0.438, −0.125, 0.167) | −0.383 | −0.347 | −0.118 | −0.014 | 0.116 | 0.288 | 0.527 | 0.863 |
| (0.375, 0, 0) | −0.476 | −0.339 | −0.293 | −0.266 | 0.015 | 0.124 | 0.883 | 0.909 |
| (0.5, 0, 0) | −0.015 | −0.015 | 0.039 | 0.040 | 0.154 | 0.155 | 0.484 | 0.485 |
| (0.375, 0.125, 0) | −0.479 | −0.347 | −0.303 | −0.266 | 0.015 | 0.123 | 0.759 | 0.943 |
| (−0.375, 0.125, 0) | −0.479 | −0.347 | −0.303 | −0.266 | 0.015 | 0.123 | 0.759 | 0.944 |
| (0.375, 0.25, 0) | −0.485 | −0.376 | −0.314 | −0.267 | 0.015 | 0.120 | 0.605 | 0.940 |
| (−0.375, 0.25, 0) | −0.485 | −0.376 | −0.314 | −0.267 | 0.015 | 0.120 | 0.606 | 0.941 |
| (0.375, 0.375, 0) | −0.490 | −0.411 | −0.319 | −0.267 | 0.015 | 0.118 | 0.499 | 0.895 |
| (−0.375, 0.375, 0) | −0.490 | −0.410 | −0.319 | −0.267 | 0.015 | 0.118 | 0.499 | 0.895 |
| (0.375, 0.5, 0) | −0.491 | −0.425 | −0.320 | −0.267 | 0.015 | 0.117 | 0.463 | 0.869 |
| (0.125, 0.375, 0.333) | −0.815 | −0.809 | −0.743 | −0.494 | −0.434 | −0.015 | 0.041 | 0.382 |
| (−0.438, 0.25, 0.333) | −0.604 | −0.381 | −0.290 | 0.016 | 0.269 | 0.348 | 0.370 | 0.720 |
| (−0.125, 0.375, 0.333) | −0.815 | −0.809 | −0.744 | −0.494 | −0.434 | −0.016 | 0.041 | 0.383 |
| (0.5, 0.125, 0) | −0.017 | −0.017 | 0.024 | 0.025 | 0.146 | 0.146 | 0.464 | 0.465 |
| (0, 0.25, 0.333) | −0.861 | −0.801 | −0.742 | −0.505 | −0.332 | −0.017 | 0.171 | 0.555 |
| (0.438, 0.25, 0.333) | −0.604 | −0.381 | −0.290 | 0.017 | 0.269 | 0.348 | 0.371 | 0.720 |
| (0.062, 0.25, 0.333) | −0.850 | −0.809 | −0.741 | −0.468 | −0.372 | −0.018 | 0.130 | 0.598 |
| (−0.062, 0.25, 0.333) | −0.850 | −0.808 | −0.741 | −0.468 | −0.371 | −0.018 | 0.130 | 0.598 |
| (0, 0.375, 0.333) | −0.861 | −0.801 | −0.742 | −0.571 | −0.331 | 0.018 | 0.172 | 0.225 |
| (0.438, −0.375, 0.333) | −0.599 | −0.406 | −0.332 | 0.018 | 0.267 | 0.325 | 0.363 | 0.626 |
| (−0.438, −0.375, 0.333) | −0.599 | −0.406 | −0.332 | 0.018 | 0.267 | 0.325 | 0.363 | 0.627 |
| (0.375, 0, 0.167) | −0.505 | −0.386 | −0.223 | −0.086 | −0.019 | 0.154 | 0.619 | 0.886 |
| (−0.375, 0, 0.167) | −0.506 | −0.386 | −0.223 | −0.086 | −0.019 | 0.153 | 0.620 | 0.886 |
| (0.375, 0.125, 0.167) | −0.508 | −0.393 | −0.224 | −0.090 | −0.019 | 0.152 | 0.631 | 0.756 |
| (−0.375, 0.125, 0.167) | −0.508 | −0.393 | −0.223 | −0.089 | −0.019 | 0.152 | 0.631 | 0.757 |
| (0.375, 0.375, 0.333) | −0.690 | −0.349 | −0.280 | 0.019 | 0.048 | 0.182 | 0.262 | 0.429 |
| (−0.375, 0.375, 0.333) | −0.690 | −0.350 | −0.281 | 0.019 | 0.049 | 0.182 | 0.262 | 0.430 |
| (−0.062, 0.375, 0.333) | −0.850 | −0.808 | −0.740 | −0.545 | −0.371 | 0.019 | 0.131 | 0.266 |
| (0.188, 0, 0.167) | −0.834 | −0.782 | −0.751 | −0.657 | 0.020 | 0.366 | 0.462 | 0.675 |
| (−0.188, 0, 0.167) | −0.834 | −0.782 | −0.751 | −0.657 | 0.020 | 0.366 | 0.463 | 0.675 |
| (0.062, 0.375, 0.333) | −0.850 | −0.808 | −0.740 | −0.545 | −0.371 | 0.020 | 0.131 | 0.266 |
| (0.125, 0.125, 0.5) | −0.817 | −0.777 | −0.565 | −0.370 | −0.269 | −0.239 | 0.022 | 0.666 |
| (−0.125, 0.125, 0.5) | −0.817 | −0.777 | −0.565 | −0.370 | −0.269 | −0.239 | 0.022 | 0.666 |
| (0.188, −0.125, 0.167) | −0.837 | −0.783 | −0.750 | −0.659 | 0.023 | 0.355 | 0.395 | 0.533 |
| (−0.188, −0.125, 0.167) | −0.837 | −0.782 | −0.750 | −0.659 | 0.023 | 0.354 | 0.395 | 0.533 |
| (0.5, 0.375, 0) | −0.047 | −0.046 | −0.024 | −0.024 | 0.127 | 0.127 | 0.393 | 0.394 |
| (0.438, 0.125, 0.167) | −0.385 | −0.358 | −0.108 | −0.024 | 0.116 | 0.289 | 0.530 | 0.813 |
| (−0.438, 0.125, 0.167) | −0.385 | −0.358 | −0.108 | −0.024 | 0.117 | 0.288 | 0.531 | 0.814 |
| (0.5, 0.5, 0) | −0.059 | −0.058 | −0.027 | −0.026 | 0.125 | 0.125 | 0.381 | 0.382 |
| (0.312, 0.375, 0) | −0.505 | −0.501 | −0.398 | −0.191 | −0.147 | 0.027 | 0.324 | 0.898 |
| (−0.312, 0.375, 0) | −0.505 | −0.501 | −0.398 | −0.191 | −0.147 | 0.028 | 0.324 | 0.897 |
| (0.375, 0.25, 0.167) | −0.516 | −0.407 | −0.238 | −0.096 | −0.028 | 0.151 | 0.583 | 0.613 |
| (−0.375, 0.25, 0.167) | −0.516 | −0.408 | −0.237 | −0.096 | −0.028 | 0.150 | 0.584 | 0.613 |
| (0.375, −0.125, 0.167) | −0.511 | −0.390 | −0.238 | −0.087 | −0.028 | 0.154 | 0.580 | 0.776 |
| (−0.375, −0.125, 0.167) | −0.511 | −0.390 | −0.238 | −0.087 | −0.028 | 0.154 | 0.581 | 0.775 |
| (0.188, 0.25, 0.333) | −0.778 | −0.736 | −0.712 | −0.590 | −0.252 | −0.083 | −0.028 | 0.798 |
| (−0.188, 0.25, 0.333) | −0.778 | −0.736 | −0.712 | −0.590 | −0.252 | −0.083 | −0.028 | 0.798 |
| (0.125, 0.25, 0.333) | −0.816 | −0.809 | −0.744 | −0.477 | −0.353 | −0.037 | 0.029 | 0.697 |
| (−0.125, 0.25, 0.333) | −0.816 | −0.809 | −0.744 | −0.477 | −0.353 | −0.038 | 0.029 | 0.698 |
| (−0.188, 0.25, 0.167) | −0.834 | −0.780 | −0.749 | −0.656 | −0.187 | 0.030 | 0.403 | 0.946 |
| (0.125, 0.125, 0.333) | −0.816 | −0.809 | −0.745 | −0.474 | −0.138 | −0.047 | 0.030 | 0.732 |
| (−0.125, 0.125, 0.333) | −0.816 | −0.809 | −0.745 | −0.474 | −0.138 | −0.047 | 0.030 | 0.731 |
| (0.375, −0.125, 0.333) | −0.675 | −0.351 | −0.235 | 0.030 | 0.069 | 0.177 | 0.291 | 0.682 |
| (−0.375, −0.125, 0.333) | −0.676 | −0.351 | −0.235 | 0.030 | 0.069 | 0.177 | 0.291 | 0.682 |
| (0.438, 0.25, 0.5) | −0.663 | −0.586 | −0.169 | −0.030 | 0.347 | 0.351 | 0.455 | 0.516 |
| (−0.438, 0.25, 0.5) | −0.663 | −0.586 | −0.169 | −0.030 | 0.347 | 0.350 | 0.454 | 0.516 |
| (0.188, 0.25, 0.167) | −0.834 | −0.780 | −0.749 | −0.656 | −0.187 | 0.031 | 0.403 | 0.946 |
| (0.188, 0.375, 0.167) | −0.836 | −0.780 | −0.747 | −0.658 | −0.341 | 0.031 | 0.471 | 0.781 |
| (−0.188, 0.375, 0.167) | −0.836 | −0.780 | −0.747 | −0.658 | −0.341 | 0.031 | 0.470 | 0.782 |
| (0.25, 0.375, 0.333) | −0.740 | −0.713 | −0.519 | −0.473 | −0.380 | −0.051 | 0.031 | 0.634 |
| (−0.25, 0.375, 0.333) | −0.740 | −0.713 | −0.520 | −0.473 | −0.381 | −0.051 | 0.031 | 0.634 |
| (0.5, −0.25, 0.167) | −0.260 | −0.260 | −0.033 | −0.032 | 0.249 | 0.250 | 0.516 | 0.517 |
| (0.188, 0.5, 0.167) | −0.839 | −0.780 | −0.746 | −0.661 | −0.352 | 0.034 | 0.484 | 0.632 |
| (−0.188, 0.5, 0.167) | −0.839 | −0.780 | −0.746 | −0.661 | −0.353 | 0.034 | 0.484 | 0.632 |
| (0.375, 0.375, 0.167) | −0.527 | −0.420 | −0.256 | −0.101 | −0.036 | 0.150 | 0.481 | 0.586 |
| (−0.375, 0.375, 0.167) | −0.527 | −0.420 | −0.256 | −0.101 | −0.036 | 0.150 | 0.481 | 0.585 |
| (0.188, −0.375, 0.167) | −0.841 | −0.781 | −0.747 | −0.662 | −0.228 | 0.037 | 0.384 | 0.595 |
| (−0.188, −0.375, 0.167) | −0.841 | −0.781 | −0.747 | −0.662 | −0.229 | 0.037 | 0.384 | 0.595 |
| (0.375, −0.25, 0.167) | −0.522 | −0.403 | −0.256 | −0.092 | −0.038 | 0.153 | 0.528 | 0.658 |
| (−0.375, −0.25, 0.167) | −0.522 | −0.403 | −0.256 | −0.092 | −0.038 | 0.153 | 0.528 | 0.658 |
| (0.438, −0.25, 0.167) | −0.393 | −0.351 | −0.125 | −0.040 | 0.110 | 0.288 | 0.457 | 0.792 |
| (−0.438, −0.25, 0.167) | −0.393 | −0.351 | −0.125 | −0.040 | 0.110 | 0.288 | 0.457 | 0.793 |
| (−0.188, −0.25, 0.333) | −0.776 | −0.735 | −0.714 | −0.599 | −0.198 | −0.041 | 0.193 | 0.284 |
| (−0.25, 0.375, 0.167) | −0.712 | −0.671 | −0.546 | −0.511 | −0.207 | −0.042 | 0.453 | 0.707 |
| (0.375, 0.5, 0.167) | −0.533 | −0.423 | −0.268 | −0.101 | −0.042 | 0.151 | 0.446 | 0.577 |

For the density VASP printed:

```
       N       E                     dE             d eps       ncg     rms          rms(c)
DAV:   1    -0.589846676920E+03   -0.58985E+03   -0.52649E+00 17816   0.200E+01    0.515E+00
DAV:   2    -0.590587356866E+03   -0.74068E+00   -0.83934E+00 19952   0.317E+01    0.933E+00
DAV:   3    -0.589324599988E+03    0.12628E+01   -0.46924E+00 19440   0.185E+01    0.205E+00
DAV:   4    -0.589391040688E+03   -0.66441E-01   -0.60250E-01 19600   0.488E+00    0.168E+00
DAV:   5    -0.589388785882E+03    0.22548E-02   -0.82469E-02 19880   0.256E+00    0.119E+00
DAV:   6    -0.589390697081E+03   -0.19112E-02   -0.54183E-02 19760   0.253E+00    0.807E-01
DAV:   7    -0.589387217977E+03    0.34791E-02   -0.54991E-02 19112   0.257E+00    0.450E-01
DAV:   8    -0.589385672836E+03    0.15451E-02   -0.16096E-02 19064   0.142E+00    0.236E-01
DAV:   9    -0.589385574093E+03    0.98743E-04   -0.32467E-03 19608   0.619E-01    0.172E-01
DAV:  10    -0.589385673960E+03   -0.99867E-04   -0.13689E-03 19032   0.234E-01    0.136E-01
DAV:  11    -0.589385691844E+03   -0.17884E-04   -0.16635E-04  8080   0.167E-01    0.576E-02
DAV:  12    -0.589385704257E+03   -0.12413E-04   -0.10757E-04  7808   0.110E-01    0.326E-02
DAV:  13    -0.589385696587E+03    0.76704E-05   -0.61028E-05  7200   0.101E-01    0.221E-02
DAV:  14    -0.589385692541E+03    0.40457E-05   -0.32644E-05  7184   0.482E-02    0.127E-02
DAV:  15    -0.589385695331E+03   -0.27894E-05   -0.25696E-05  7128   0.396E-02
   1 F= -.58938570E+03 E0= -.58936360E+03  d E =-.441947E-01
```

### The Fermi surface

Counting the electrons on the fine mesh at 300 K puts the Fermi level +5 meV from VASP's. The sheets are:

| Band | Share of the zone filled | States per eV and cell | Speed (10⁶ m/s) | Width (eV) |
| --- | --- | --- | --- | --- |
| 115 | 0.991 | 0.456 | 0.25 | 0.82 |
| 116 | 0.918 | 2.11 | 0.36 | 0.79 |
| 117 | 0.701 | 2.39 | 0.36 | 1.05 |
| 118 | 0.297 | 2.53 | 0.52 | 1.12 |
| 119 | 0.079 | 1.12 | 0.52 | 1.06 |
| 120 | 0.016 | 0.331 | 0.49 | 1.07 |

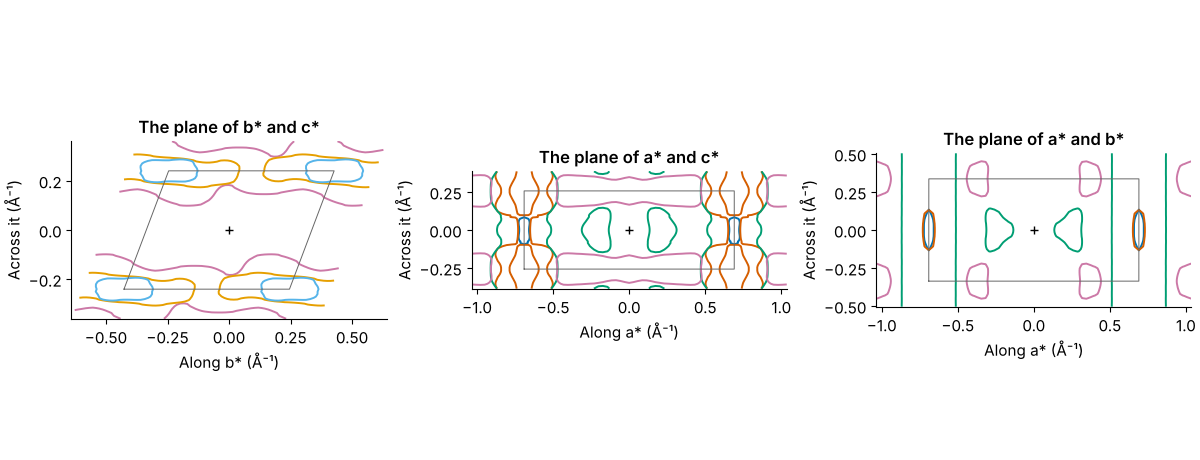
The Fermi surface of Fr3Pd5 (S13), cut by three planes through Γ, which the cross marks. The grey outline is one cell of the reciprocal lattice, whose a*, b* and c* lie along the Cartesian directions (1.00, 0.00, 0.00), (0.00, 0.94, 0.35) and (0.00, 0.00, 1.00). Colours tell the bands apart.

### Conduction

With one time τ between collisions, σ/τ = e² ∑ vv (−∂f/∂E) over a unit volume. At 300 K, in 10¹⁹ S/(m s), it is:

```
   17.121     0.013     0.000
    0.013     7.147    -7.818
    0.000    -7.818    24.330
```

Each principal value gives a plasma energy ħ√(σ/τε₀). With one free path λ instead, σ/λ is the same sum with each term over its speed. In 10¹⁴ S/m² it is:

```
    4.185     0.003     0.002
    0.003     1.457    -1.403
    0.002    -1.403     4.535
```

6 bands cross the Fermi level, with 0.56 states per eV and atom and a root mean square speed of 0.43×10⁶ m/s. The unscreened plasma energies along the principal axes are 1.4, 2.9 and 3.7 eV. The product of the resistivity and the free path is 29×10⁻¹⁶ Ω m², the inverse of the mean σ/λ, which is for grains side by side.

| T (K) | Fermi level (meV) | States per eV and atom | σ/τ (S/(m s)) | σ/τ on the coarser mesh | S (μV/K) | S on the coarser mesh |
| --- | --- | --- | --- | --- | --- | --- |
| 300 | +5 | 0.565 | 1.62×10²⁰ | 1.02×10²⁰ | +5.2 | −1.7 |
| 600 | +9 | 0.559 | 1.64×10²⁰ | 1.08×10²⁰ | +7.0 | −5.8 |
| 900 | +13 | 0.555 | 1.65×10²⁰ | 1.12×10²⁰ | +5.9 | −9.4 |

### Limits

Two bands touch within 0.1 eV of the Fermi level. The Fourier series rounds that crossing, which tends to make the density of states too high and the speeds too low. Spin–orbit coupling, which is strong on Fr, may split bands and reshape the sheets. A mesh twice as coarse, on the same density, changes the mean σ/τ by 37%, and a Fourier series smooths the places where bands cross. Spin–orbit coupling is left out. The time between collisions wasn't calculated, since that needs the coupling to phonons, so no resistivity is predicted. One time for all carriers often gives a metal's Seebeck coefficient the wrong sign.

## Molecular dynamics of Fr3Pd5, polymorph S13

Classical molecular dynamics in the open learned potential PET-MAD (pet-mad-s v1.6.0), which learned r²SCAN, by velocity Verlet with stochastic rescaling of the velocities and of the cell, which sample the constant-temperature, constant-pressure ensemble. It asks whether the structure survives heat, where it melts, and how its atoms move. The nuclei are classical, which overstates the heat capacity and the expansion of light or stiffly bound atoms near room temperature, and understates their motion. The potential has no explicit electrons. The runs last tens of picoseconds in small boxes, so surviving them shows that nothing happens quickly, and says nothing of slow decomposition. PET-MAD has no spin–orbit coupling, and no bar covers that. The atomic mass is taken as 223 for Fr, and the heat and damage of radioactive decay are left out.

### The box

Relaxed again in the learned potential PET-MAD, the cell has 16 atoms, with a = 4.551, b = 10.539 and c = 13.117 Å, α = 100.3°, β = 90.0° and γ = 102.6°. Its volume is 37.718 Å³ per atom, 6.0% more than in r²SCAN+rVV10. This is the smallest cell with its shortest edges, and all directions below refer to it.

| Atom | Element | x | y | z |
| --- | --- | --- | --- | --- |
| 1 | Pd | 0.7619 | 0.5259 | 0.4521 |
| 2 | Pd | 0.2672 | 0.5359 | 0.1530 |
| 3 | Pd | 0.2564 | 0.5141 | 0.7494 |
| 4 | Pd | 0.7268 | 0.4570 | 0.2418 |
| 5 | Pd | 0.2217 | 0.4464 | 0.5391 |
| 6 | Pd | 0.7162 | 0.4350 | 0.8378 |
| 7 | Pd | 0.7395 | 0.4810 | 0.6452 |
| 8 | Pd | 0.7392 | 0.4800 | 0.0449 |
| 9 | Pd | 0.2434 | 0.4878 | 0.9458 |
| 10 | Pd | 0.2448 | 0.4924 | 0.3462 |
| 11 | Fr | 0.3818 | 0.7704 | 0.5949 |
| 12 | Fr | 0.8769 | 0.7553 | 0.9204 |
| 13 | Fr | 0.8857 | 0.7787 | 0.2699 |
| 14 | Fr | 0.1051 | 0.2147 | 0.0710 |
| 15 | Fr | 0.6003 | 0.2018 | 0.3967 |
| 16 | Fr | 0.0949 | 0.1928 | 0.7211 |

It was repeated 3×2×2 times, which gives 192 atoms and a box 13.3 Å wide at its narrowest. The time step was 3 fs, set by the lightest atom.

### Heating until it flows

Three independent runs began at 100 K and were heated at 20 K/ps at zero pressure, with the cell free to change size and shape. The first run's table has every element. Each row is a mean over 2 ps. An element's order is the projection of its 20 strongest Bragg amplitudes on those of the crystal at rest, Re Σ F(hkl) F₀(hkl)* / Σ |F₀(hkl)|². Vibration lowers it gently, and melting takes it to 0. Its move is the mean squared shift, in Å², of its atoms' mean positions since two rows before. The order counts as lost from where its mean over the atoms stays under 0.25, which sliding layers or turning groups can bring about too. The box flows from where every element's move stays over 1.5 Å².

| T (K) | Enthalpy (meV/atom) | V (Å³/atom) | Pd order | Fr order | Mean order | Pd move | Fr move |
| --- | --- | --- | --- | --- | --- | --- | --- |
| 120 | 0.0 | 37.642 | 0.64 | 0.77 | 0.69 | 0.00 | 0.00 |
| 160 | 8.8 | 37.518 | 0.47 | 0.65 | 0.54 | 0.02 | 0.03 |
| 199 | 19.3 | 37.823 | 0.80 | 0.84 | 0.81 | 0.03 | 0.03 |
| 239 | 32.4 | 38.012 | 0.94 | 0.91 | 0.93 | 0.43 | 0.42 |
| 279 | 41.8 | 38.149 | 0.63 | 0.70 | 0.65 | 0.67 | 0.67 |
| 319 | 51.9 | 38.381 | 0.08 | 0.36 | 0.19 | 0.93 | 0.93 |
| 358 | 60.4 | 38.413 | -0.10 | 0.20 | 0.01 | 0.68 | 0.69 |
| 398 | 72.8 | 39.149 | -0.11 | 0.17 | -0.01 | 0.24 | 0.27 |
| 438 | 87.2 | 39.581 | -0.05 | 0.23 | 0.05 | 0.13 | 0.16 |
| 478 | 99.6 | 39.315 | 0.05 | 0.30 | 0.14 | 0.12 | 0.12 |
| 518 | 110.9 | 39.093 | 0.02 | 0.31 | 0.13 | 0.08 | 0.15 |
| 557 | 120.7 | 39.331 | 0.11 | 0.32 | 0.19 | 0.03 | 0.09 |
| 597 | 128.5 | 39.907 | 0.24 | 0.48 | 0.33 | 0.17 | 0.39 |
| 637 | 146.8 | 40.470 | 0.70 | 0.52 | 0.63 | 0.49 | 0.54 |
| 677 | 161.0 | 41.330 | 0.74 | 0.50 | 0.65 | 0.53 | 0.45 |
| 716 | 168.7 | 41.572 | 0.65 | 0.44 | 0.57 | 0.22 | 0.57 |
| 756 | 178.7 | 41.092 | 0.30 | 0.33 | 0.31 | 0.44 | 0.80 |
| 796 | 187.0 | 41.593 | 0.09 | 0.12 | 0.10 | 0.56 | 3.51 |
| 836 | 206.1 | 42.723 | -0.11 | 0.15 | -0.01 | 1.15 | 2.79 |
| 876 | 212.1 | 42.319 | -0.09 | 0.15 | 0.00 | 1.24 | 2.57 |
| 915 | 225.3 | 42.303 | -0.10 | 0.12 | -0.02 | 0.52 | 4.22 |
| 955 | 233.2 | 42.929 | -0.09 | 0.05 | -0.04 | 0.51 | 6.75 |
| 995 | 248.1 | 43.252 | -0.12 | 0.04 | -0.06 | 0.59 | 7.45 |
| 1035 | 276.7 | 43.701 | -0.14 | 0.07 | -0.06 | 1.00 | 9.50 |
| 1074 | 287.8 | 44.234 | 0.02 | 0.07 | 0.04 | 2.04 | 9.32 |
| 1114 | 286.9 | 43.772 | 0.22 | 0.05 | 0.16 | 2.05 | 6.63 |
| 1154 | 294.9 | 43.958 | 0.26 | 0.02 | 0.17 | 1.09 | 7.32 |
| 1194 | 331.9 | 44.037 | 0.13 | 0.05 | 0.10 | 1.48 | 6.80 |
| 1234 | 323.1 | 45.131 | 0.07 | 0.06 | 0.07 | 2.49 | 10.28 |
| 1273 | 322.1 | 45.551 | 0.13 | 0.06 | 0.10 | 2.62 | 8.86 |
| 1313 | 333.1 | 46.201 | 0.06 | 0.07 | 0.06 | 2.68 | 8.79 |
| 1353 | 366.5 | 47.486 | 0.28 | 0.05 | 0.20 | 2.81 | 7.98 |
| 1393 | 374.8 | 48.573 | 0.16 | 0.03 | 0.11 | 3.18 | 12.17 |
| 1433 | 385.1 | 48.983 | 0.16 | 0.08 | 0.13 | 1.71 | 14.00 |
| 1472 | 405.6 | 47.256 | 0.15 | 0.07 | 0.12 | 2.95 | 12.20 |
| 1512 | 421.6 | 46.702 | -0.03 | 0.08 | 0.01 | 3.60 | 10.44 |
| 1552 | 431.7 | 47.198 | 0.14 | 0.09 | 0.12 | 2.34 | 10.36 |

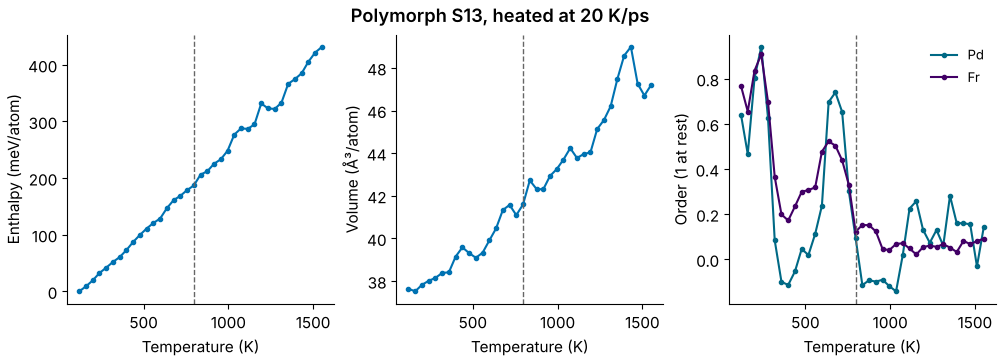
The enthalpy (from the first point), volume and each element's order as polymorph S13 is heated at 20 K/ps in the learned potential PET-MAD. The dashed line, at 796 K, is where the order's mean over the atoms falls under 0.25 for good.

Heated at 20 K/ps, the crystal lost its order at about 796 K, and all its atoms flowed from about 1234 K.

Another run, with the order's mean over the atoms, and the least move among the elements:

| T (K) | Enthalpy (meV/atom) | V (Å³/atom) | Mean order | Move |
| --- | --- | --- | --- | --- |
| 120 | 0.0 | 37.764 | 0.98 | 0.00 |
| 160 | 10.4 | 37.637 | 0.95 | 0.03 |
| 199 | 23.1 | 37.963 | 0.92 | 0.03 |
| 239 | 34.4 | 38.066 | 0.90 | 0.01 |
| 279 | 46.0 | 38.337 | 0.79 | 0.14 |
| 319 | 56.7 | 38.470 | 0.72 | 0.08 |
| 358 | 71.2 | 38.737 | 0.50 | 0.40 |
| 398 | 78.9 | 38.473 | 0.09 | 0.79 |
| 438 | 90.6 | 38.821 | -0.06 | 0.51 |
| 478 | 102.3 | 39.215 | -0.11 | 0.15 |
| 518 | 107.5 | 39.012 | -0.05 | 0.12 |
| 557 | 118.9 | 39.062 | 0.08 | 0.28 |
| 597 | 136.8 | 39.736 | 0.12 | 0.56 |
| 637 | 149.7 | 40.270 | 0.00 | 0.64 |
| 677 | 154.1 | 40.344 | -0.04 | 1.27 |
| 716 | 168.6 | 40.102 | 0.24 | 1.04 |
| 756 | 179.3 | 40.681 | 0.20 | 0.80 |
| 796 | 196.9 | 41.426 | 0.01 | 1.66 |
| 836 | 203.6 | 41.999 | 0.00 | 1.82 |
| 876 | 206.1 | 42.518 | 0.21 | 2.00 |
| 915 | 225.5 | 42.913 | 0.39 | 1.72 |
| 955 | 242.1 | 43.579 | 0.33 | 2.57 |
| 995 | 257.7 | 43.900 | 0.08 | 1.76 |
| 1035 | 273.4 | 44.350 | 0.03 | 1.29 |
| 1074 | 271.5 | 44.956 | 0.06 | 2.99 |
| 1114 | 294.5 | 45.281 | 0.18 | 5.93 |
| 1154 | 311.6 | 45.002 | 0.16 | 6.27 |
| 1194 | 313.6 | 44.859 | -0.03 | 4.94 |
| 1234 | 318.1 | 46.020 | 0.08 | 5.33 |

Another run, with the order's mean over the atoms, and the least move among the elements:

| T (K) | Enthalpy (meV/atom) | V (Å³/atom) | Mean order | Move |
| --- | --- | --- | --- | --- |
| 120 | 0.0 | 37.878 | 0.97 | 0.00 |
| 160 | 10.2 | 37.875 | 0.95 | 0.03 |
| 199 | 22.3 | 37.840 | 0.93 | 0.04 |
| 239 | 33.1 | 37.713 | 0.92 | 0.00 |
| 279 | 44.8 | 37.639 | 0.85 | 0.02 |
| 319 | 55.2 | 37.887 | 0.81 | 0.03 |
| 358 | 61.9 | 37.829 | 0.85 | 0.01 |
| 398 | 76.0 | 38.052 | 0.89 | 0.10 |
| 438 | 90.1 | 38.512 | 0.81 | 0.24 |
| 478 | 98.4 | 38.482 | 0.56 | 0.34 |
| 518 | 109.7 | 38.437 | 0.37 | 0.25 |
| 557 | 118.4 | 38.795 | 0.32 | 0.12 |
| 597 | 131.3 | 39.087 | 0.29 | 0.25 |
| 637 | 144.3 | 39.355 | 0.24 | 0.38 |
| 677 | 159.2 | 39.685 | 0.19 | 0.31 |
| 716 | 179.4 | 40.707 | 0.11 | 0.19 |
| 756 | 190.7 | 40.878 | 0.38 | 0.41 |
| 796 | 200.0 | 41.199 | 0.50 | 0.40 |
| 836 | 206.6 | 40.946 | 0.31 | 0.52 |
| 876 | 230.8 | 41.766 | 0.24 | 1.11 |
| 915 | 237.2 | 41.964 | 0.40 | 1.07 |
| 955 | 246.6 | 42.238 | 0.32 | 0.91 |
| 995 | 257.1 | 42.581 | 0.14 | 1.16 |
| 1035 | 280.3 | 43.079 | 0.21 | 1.26 |
| 1074 | 272.3 | 43.924 | 0.11 | 1.58 |
| 1114 | 289.4 | 43.851 | 0.03 | 0.74 |
| 1154 | 308.2 | 43.455 | -0.01 | 1.81 |
| 1194 | 318.0 | 43.452 | 0.03 | 3.19 |
| 1234 | 325.1 | 43.978 | -0.06 | 2.65 |
| 1273 | 308.4 | 44.635 | -0.01 | 1.21 |
| 1313 | 330.6 | 44.423 | 0.14 | 0.67 |
| 1353 | 359.3 | 43.184 | 0.26 | 0.51 |
| 1393 | 365.7 | 42.452 | 0.21 | 0.82 |
| 1433 | 399.2 | 42.680 | 0.11 | 0.67 |
| 1472 | 408.7 | 43.226 | 0.14 | 1.20 |
| 1512 | 423.8 | 43.976 | 0.11 | 0.75 |
| 1552 | 435.3 | 44.081 | 0.06 | 0.55 |
| 1592 | 463.0 | 44.843 | 0.12 | 0.63 |
| 1631 | 490.4 | 44.534 | 0.07 | 2.41 |
| 1671 | 530.3 | 45.831 | 0.06 | 2.82 |
| 1711 | 566.4 | 45.517 | 0.02 | 4.32 |
| 1751 | 602.2 | 45.704 | 0.06 | 5.23 |
| 1791 | 605.0 | 45.225 | 0.09 | 8.24 |

Read in the same way, the runs give:

| Run | Order lost (K) | Flows (K) |
| --- | --- | --- |
| 1 | 796 | 1234 |
| 2 | 995 | 1074 |
| 3 | 1393 | 1631 |

Over 3 independent heating runs the order was lost at 1061 ± 175 K. That error is the runs' scatter, and leaves out the potential's own. It is the standard error of the mean, or half the step between rows if that is larger.

The crystal was to be compared with its melt at 960 K, but by itself it had lost most of its order at 300 K, so those runs are set aside. So there is no melting point, and the heating gives only an upper bound on where this structure survives.

### Runs at fixed temperatures

Independent runs began from the crystal at rest. Each settled for 5 ps and was measured for 10 ps at zero pressure, and then ran for 10 ps in its mean cell with a weak thermostat, so that the vibrations are undisturbed. The temperatures were chosen from the runs above. The enthalpy is measured from the crystal at rest, and errors are from five blocks, taken 1.5 times since blocks so short are correlated.

| T set (K) | T found (K) | Enthalpy (meV/atom) | V (Å³/atom) | a (Å) | b (Å) | c (Å) | α (°) | β (°) | γ (°) |
| --- | --- | --- | --- | --- | --- | --- | --- | --- | --- |
| 300 | 301 | 83.5 ± 0.8 | 39.016 ± 0.131 | 4.569 ± 0.007 | 10.797 ± 0.033 | 13.145 ± 0.009 | 100.15 ± 0.29 | 90.10 ± 0.06 | 101.82 ± 0.19 |
| 500 | 495 | 139.1 ± 2.3 | 39.580 ± 0.153 | 4.592 ± 0.003 | 11.037 ± 0.044 | 13.181 ± 0.012 | 101.40 ± 0.22 | 90.04 ± 0.22 | 104.45 ± 0.26 |
| 700 | 682 | 193.7 ± 3.9 | 41.070 ± 0.255 | 4.585 ± 0.006 | 11.354 ± 0.042 | 13.227 ± 0.021 | 99.93 ± 0.17 | 90.08 ± 0.08 | 104.12 ± 0.40 |
| 900 | 911 | 263.7 ± 2.6 | 40.818 ± 0.400 | 4.597 ± 0.008 | 11.058 ± 0.072 | 13.340 ± 0.045 | 100.17 ± 0.20 | 90.60 ± 0.35 | 101.55 ± 0.40 |
| 1100 | 1107 | 318.8 ± 6.9 | 41.956 ± 0.814 | 4.598 ± 0.020 | 11.370 ± 0.198 | 13.374 ± 0.055 | 99.98 ± 0.63 | 89.45 ± 0.17 | 102.69 ± 0.38 |

A run that is still changing shows a drift. These are successive tenths of each measured stretch, as the enthalpy in meV per atom and V in Å³ per atom.

| Tenth | 300 K | 500 K | 700 K | 900 K | 1100 K |
| --- | --- | --- | --- | --- | --- |
| 1 | 85.7, 38.617 | 148.0, 39.415 | 193.3, 40.414 | 252.3, 40.292 | 307.8, 40.204 |
| 2 | 84.1, 38.988 | 141.3, 39.641 | 190.9, 40.848 | 261.6, 39.806 | 309.6, 40.741 |
| 3 | 85.0, 38.836 | 138.7, 39.334 | 185.3, 41.146 | 270.9, 40.233 | 324.3, 41.288 |
| 4 | 80.9, 38.979 | 136.0, 39.546 | 192.0, 41.018 | 265.6, 40.536 | 320.1, 40.964 |
| 5 | 80.9, 39.164 | 134.7, 39.364 | 193.0, 40.801 | 267.6, 40.747 | 305.9, 41.183 |
| 6 | 86.1, 39.460 | 136.4, 39.500 | 195.7, 40.698 | 262.0, 40.967 | 306.8, 42.175 |
| 7 | 85.6, 39.157 | 135.2, 39.305 | 188.3, 41.248 | 259.4, 41.052 | 329.3, 42.914 |
| 8 | 83.2, 39.017 | 139.2, 39.671 | 191.0, 41.289 | 268.8, 41.502 | 333.4, 43.338 |
| 9 | 79.7, 38.893 | 141.9, 39.704 | 202.0, 41.349 | 263.6, 41.538 | 323.6, 43.432 |
| 10 | 83.2, 39.029 | 139.7, 40.162 | 203.5, 41.689 | 265.0, 41.330 | 322.2, 43.068 |

### Whether it survives

The last frame of each run was relaxed at 0 K, cell and all. A crystal that only vibrated returns to its starting energy, one that gathered defects ends above it, and an end below it is a lower structure or distortion that this box can hold. The framework counts as standing if the order's mean over the atoms is over 0.2 and some element's is over 0.3.

| T (K) | Pd order | Fr order | Mean order | Relaxed energy (meV/atom) | Relaxed V (Å³/atom) | Atoms off their sites |
| --- | --- | --- | --- | --- | --- | --- |
| 300 | -0.03 | -0.09 | -0.05 | 1.4 | 38.630 | 120 Pd, 72 Fr |
| 500 | 0.31 | 0.33 | 0.32 | 5.3 | 40.007 | 120 Pd, 50 Fr |
| 700 | 0.05 | 0.15 | 0.08 | 8.0 | 40.428 | 120 Pd, 66 Fr |
| 900 | 0.04 | 0.06 | 0.05 | 13.3 | 39.909 | 120 Pd, 71 Fr |
| 1100 | -0.02 | 0.03 | 0.00 | 17.6 (not fully relaxed) | 40.421 | 91 Pd, 69 Fr |

The framework stood for 25 ps at 500 K. It lost most or all of its order at 300, 700, 900 and 1100 K, whether by melting, by groups that turn or slide, or by a change of structure. That from 1100 K ended 17.6 meV per atom above the starting structure, with 160 atoms more than 0.7 Å from any starting site of their element, and 300, 500, 700 and 900 K gave a higher state too. At 500 K a fifth or more of every element lay over 0.7 Å from any starting site of that element once the last frame was relaxed, as when a layer or chain slides or a part of the box changes its form. No element's own diffusion was resolved while the framework stood.

Lost order needn't be melting: an element whose atoms stay, or that keeps a reflection well above chance (2/√atoms), is still ordered, as when groups turn or layers or chains slide. Its size is the Bragg amplitude per atom, at most 1, over three frames from the last fifth of the run, and only reflections over chance or 0.5 at rest are searched.

| T (K) | element | atoms | beyond 2 Å | beyond 6 Å | its strongest reflection | at rest | at the end | chance can give |
| --- | --- | --- | --- | --- | --- | --- | --- | --- |
| 300 | Pd | 120 | 0 | 0 | 0 1 0 | 0.98 | 0.97 | 0.18 |
| 300 | Fr | 72 | 0 | 0 | 0 2 0 | 0.91 | 0.91 | 0.24 |
| 700 | Pd | 120 | 120 | 60 | 0 1 0 | 0.98 | 0.95 | 0.18 |
| 700 | Fr | 72 | 72 | 66 | 0 2 0 | 0.91 | 0.84 | 0.24 |
| 900 | Pd | 120 | 120 | 39 | 0 1 0 | 0.98 | 0.96 | 0.18 |
| 900 | Fr | 72 | 64 | 29 | 0 2 0 | 0.91 | 0.87 | 0.24 |
| 1100 | Pd | 120 | 120 | 120 | 0 1 0 | 0.98 | 0.92 | 0.18 |
| 1100 | Fr | 72 | 72 | 66 | 0 2 0 | 0.91 | 0.76 | 0.24 |

### Thermal motion

The atoms' paths were followed over the last 20 ps of each run.

The mean squared displacement of Pd, in Å²:

| Time (ps) | 300 K | 500 K | 700 K | 900 K | 1100 K |
| --- | --- | --- | --- | --- | --- |
| 0.05 | 0.019 | 0.028 | 0.044 | 0.057 | 0.067 |
| 0.10 | 0.053 | 0.079 | 0.125 | 0.166 | 0.198 |
| 0.15 | 0.080 | 0.117 | 0.196 | 0.260 | 0.314 |
| 0.20 | 0.100 | 0.146 | 0.257 | 0.335 | 0.409 |
| 0.31 | 0.123 | 0.177 | 0.351 | 0.440 | 0.542 |
| 0.51 | 0.161 | 0.226 | 0.539 | 0.604 | 0.755 |
| 0.82 | 0.203 | 0.307 | 0.899 | 0.926 | 1.175 |
| 1.27 | 0.237 | 0.352 | 1.464 | 1.287 | 1.757 |
| 1.99 | 0.279 | 0.414 | 2.418 | 1.768 | 2.670 |
| 3.01 | 0.381 | 0.556 | 3.896 | 2.406 | 4.391 |
| 3.98 | 0.449 | 0.666 | 5.544 | 2.697 | 6.563 |
| 5.00 | 0.525 | 0.818 | 7.445 | 3.161 | 9.444 |
| 6.02 | 0.608 | 0.953 | 9.863 | 3.691 | 12.804 |
| 6.99 | 0.636 | 1.103 | 12.456 | 4.551 | 16.317 |
| 8.01 | 0.617 | 1.273 | 15.522 | 5.723 | 20.720 |

The mean squared displacement of Fr, in Å²:

| Time (ps) | 300 K | 500 K | 700 K | 900 K | 1100 K |
| --- | --- | --- | --- | --- | --- |
| 0.05 | 0.011 | 0.016 | 0.027 | 0.032 | 0.039 |
| 0.10 | 0.041 | 0.060 | 0.098 | 0.118 | 0.144 |
| 0.15 | 0.083 | 0.123 | 0.201 | 0.242 | 0.298 |
| 0.20 | 0.130 | 0.199 | 0.325 | 0.390 | 0.484 |
| 0.31 | 0.225 | 0.361 | 0.598 | 0.710 | 0.896 |
| 0.51 | 0.361 | 0.627 | 1.125 | 1.288 | 1.684 |
| 0.82 | 0.416 | 0.822 | 1.759 | 1.917 | 2.696 |
| 1.27 | 0.413 | 0.895 | 2.667 | 2.692 | 4.198 |
| 1.99 | 0.411 | 0.820 | 4.010 | 3.671 | 6.634 |
| 3.01 | 0.528 | 0.986 | 6.223 | 5.095 | 11.039 |
| 3.98 | 0.602 | 1.111 | 8.730 | 6.103 | 15.928 |
| 5.00 | 0.664 | 1.229 | 11.517 | 7.267 | 21.989 |
| 6.02 | 0.774 | 1.349 | 15.100 | 8.864 | 29.245 |
| 6.99 | 0.779 | 1.514 | 18.918 | 10.323 | 36.567 |
| 8.01 | 0.805 | 1.654 | 23.627 | 12.197 | 45.505 |

U is the variance of an atom's position along one direction, for the atoms that kept to one site, with their mean position over each picosecond within 1 Å of it, and B = 8π²U is the thermal factor that diffraction would measure. Their errors are from the scatter among copies of one site, and from how far the run was off its temperature, and are doubled, since the copies don't move independently. The counts and the furthest move compare an atom's mean position in the last picosecond with that in the first, so they leave out vibration and fast turning. D is a sixth of the slope of the mean squared displacement, between a tenth and four tenths of the run. It is resolved if it's over three times its error, from resampling the atoms, and ten atoms went beyond 2 Å, or if it's over twice its error and five went beyond 6 Å. The element then diffuses if two went beyond 6 Å, and otherwise D is an upper limit. Short of that, it changes place if any atom went beyond 2 Å, and strays if over a quarter of its atoms didn't keep to one site. Otherwise it vibrates, off its site if half its atoms ended over 0.5 Å from any. The box counts as shifted if a fifth of every element went beyond 2 Å, or lay off its sites once relaxed (half, if that changed the energy by over 1.5 meV per atom). U and B are then upper limits, and only an element that went half as far again as any other gets a D. A run that lost its order gets no D, which would not be this crystal's.

| T (K) | Element | Atoms | Kept one site | Median from a site (Å) | U (Å²) | B (Å²) | Over 2 Å | Over 6 Å | Furthest (Å) | D (cm²/s) | Verdict |
| --- | --- | --- | --- | --- | --- | --- | --- | --- | --- | --- | --- |
| 300 | Pd | 120 | 0 | 1.11 | none | none | 0 | 0 | 0.5 | not given | order lost |
| 300 | Fr | 72 | 0 | 2.07 | none | none | 0 | 0 | 0.9 | not given | order lost |
| 500 | Pd | 120 | 0 | 0.74 | none | none | 0 | 0 | 1.4 | not given | box shifted |
| 500 | Fr | 72 | 0 | 0.77 | none | none | 0 | 0 | 2.0 | not given | box shifted |
| 700 | Pd | 120 | 0 | 1.49 | none | none | 120 | 60 | 9.0 | not given | order lost |
| 700 | Fr | 72 | 0 | 1.40 | none | none | 72 | 66 | 15.7 | not given | order lost |
| 900 | Pd | 120 | 0 | 1.07 | none | none | 120 | 39 | 6.1 | not given | order lost |
| 900 | Fr | 72 | 0 | 1.97 | none | none | 64 | 29 | 11.2 | not given | order lost |
| 1100 | Pd | 120 | 0 | 1.33 | none | none | 120 | 120 | 9.5 | not given | order lost |
| 1100 | Fr | 72 | 0 | 1.86 | none | none | 72 | 66 | 20.9 | not given | order lost |

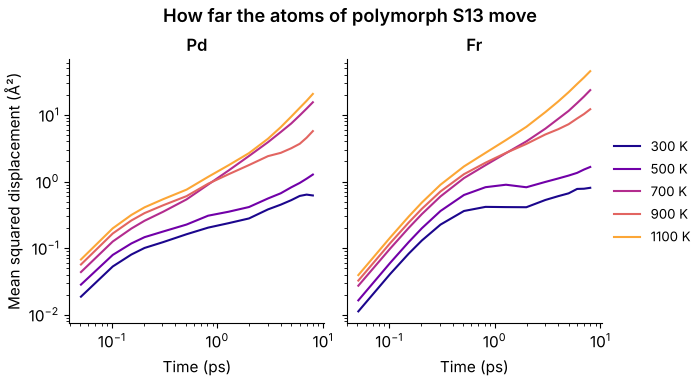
Each element's mean squared displacement against time in polymorph S13, with no defects put in. A level line is bounded motion, such as vibration or a group's turning, and one that keeps rising is hopping, diffusion or the sliding of layers or chains, or, in a run that lost its order, flow.

### Radial distributions

g(r) is the density of one element's atoms at a distance r from another's, over their mean density. It was gathered in the mean cell in steps of 0.05 Å, and is printed in steps of 0.1 Å from the first that isn't empty.

At 300 K:

| r (Å) | Pd–Pd | Pd–Fr | Fr–Fr |
| --- | --- | --- | --- |
| 2.45 | 0.15 | 0 | 0 |
| 2.55 | 6.01 | 0 | 0 |
| 2.65 | 18.27 | 0 | 0 |
| 2.75 | 13.13 | 0 | 0 |
| 2.85 | 3.15 | 0 | 0 |
| 2.95 | 0.49 | 0.04 | 0 |
| 3.05 | 0.05 | 0.32 | 0 |
| 3.15 | 0.01 | 1.09 | 0 |
| 3.25 | 0 | 1.95 | 0 |
| 3.35 | 0 | 2.29 | 0 |
| 3.45 | 0 | 2.33 | 0 |
| 3.55 | 0 | 2.65 | 0 |
| 3.65 | 0 | 2.92 | 0 |
| 3.75 | 0 | 2.97 | 0 |
| 3.85 | 0 | 2.77 | 0.01 |
| 3.95 | 0 | 2.16 | 0.05 |
| 4.05 | 0 | 1.65 | 0.15 |
| 4.15 | 0 | 1.04 | 0.56 |
| 4.25 | 0.05 | 0.69 | 0.97 |
| 4.35 | 0.47 | 0.45 | 1.60 |
| 4.45 | 2.66 | 0.31 | 2.32 |
| 4.55 | 5.43 | 0.29 | 2.68 |
| 4.65 | 4.13 | 0.30 | 2.77 |
| 4.75 | 1.30 | 0.31 | 3.02 |
| 4.85 | 0.17 | 0.30 | 2.82 |
| 4.95 | 0.03 | 0.25 | 2.53 |
| 5.05 | 0.24 | 0.30 | 1.78 |
| 5.15 | 1.58 | 0.42 | 1.19 |
| 5.25 | 3.92 | 0.60 | 0.75 |
| 5.35 | 3.43 | 0.88 | 0.54 |
| 5.45 | 1.25 | 1.18 | 0.45 |
| 5.55 | 0.19 | 1.51 | 0.44 |
| 5.65 | 0.01 | 1.87 | 0.46 |
| 5.75 | 0 | 1.94 | 0.53 |
| 5.85 | 0 | 1.93 | 0.55 |
| 5.95 | 0 | 1.67 | 0.58 |

At 500 K:

| r (Å) | Pd–Pd | Pd–Fr | Fr–Fr |
| --- | --- | --- | --- |
| 2.35 | 0.02 | 0 | 0 |
| 2.45 | 0.59 | 0 | 0 |
| 2.55 | 7.06 | 0 | 0 |
| 2.65 | 15.05 | 0 | 0 |
| 2.75 | 12.42 | 0 | 0 |
| 2.85 | 4.85 | 0.01 | 0 |
| 2.95 | 1.30 | 0.15 | 0 |
| 3.05 | 0.21 | 0.60 | 0 |
| 3.15 | 0.04 | 1.41 | 0 |
| 3.25 | 0 | 2.04 | 0 |
| 3.35 | 0 | 2.31 | 0 |
| 3.45 | 0 | 2.47 | 0 |
| 3.55 | 0 | 2.54 | 0 |
| 3.65 | 0 | 2.61 | 0.01 |
| 3.75 | 0 | 2.42 | 0.03 |
| 3.85 | 0 | 2.17 | 0.11 |
| 3.95 | 0 | 1.85 | 0.32 |
| 4.05 | 0 | 1.51 | 0.59 |
| 4.15 | 0.01 | 1.20 | 0.89 |
| 4.25 | 0.12 | 0.93 | 1.19 |
| 4.35 | 0.76 | 0.65 | 1.81 |
| 4.45 | 2.37 | 0.59 | 2.10 |
| 4.55 | 4.03 | 0.48 | 2.06 |
| 4.65 | 4.11 | 0.43 | 2.38 |
| 4.75 | 2.07 | 0.40 | 2.23 |
| 4.85 | 0.69 | 0.42 | 2.27 |
| 4.95 | 0.19 | 0.41 | 2.00 |
| 5.05 | 0.37 | 0.54 | 1.73 |
| 5.15 | 1.49 | 0.62 | 1.33 |
| 5.25 | 2.98 | 0.82 | 1.03 |
| 5.35 | 3.22 | 0.98 | 0.80 |
| 5.45 | 1.81 | 1.09 | 0.73 |
| 5.55 | 0.65 | 1.31 | 0.67 |
| 5.65 | 0.11 | 1.44 | 0.58 |
| 5.75 | 0.02 | 1.59 | 0.74 |
| 5.85 | 0 | 1.57 | 0.72 |
| 5.95 | 0 | 1.43 | 0.90 |

At 700 K:

| r (Å) | Pd–Pd | Pd–Fr | Fr–Fr |
| --- | --- | --- | --- |
| 2.35 | 0.06 | 0 | 0 |
| 2.45 | 1.62 | 0 | 0 |
| 2.55 | 7.33 | 0 | 0 |
| 2.65 | 13.39 | 0.01 | 0 |
| 2.75 | 11.44 | 0.01 | 0 |
| 2.85 | 5.80 | 0.10 | 0 |
| 2.95 | 2.15 | 0.41 | 0 |
| 3.05 | 0.68 | 0.90 | 0 |
| 3.15 | 0.26 | 1.53 | 0 |
| 3.25 | 0.07 | 2.22 | 0 |
| 3.35 | 0 | 2.49 | 0.01 |
| 3.45 | 0 | 2.52 | 0.01 |
| 3.55 | 0 | 2.26 | 0.04 |
| 3.65 | 0 | 2.20 | 0.09 |
| 3.75 | 0 | 2.02 | 0.20 |
| 3.85 | 0 | 1.72 | 0.44 |
| 3.95 | 0 | 1.63 | 0.56 |
| 4.05 | 0.02 | 1.35 | 0.99 |
| 4.15 | 0.06 | 1.16 | 1.13 |
| 4.25 | 0.29 | 1.02 | 1.51 |
| 4.35 | 0.89 | 0.97 | 1.82 |
| 4.45 | 2.10 | 0.90 | 1.68 |
| 4.55 | 3.40 | 0.79 | 1.82 |
| 4.65 | 3.39 | 0.80 | 1.85 |
| 4.75 | 2.63 | 0.79 | 1.65 |
| 4.85 | 1.27 | 0.72 | 1.66 |
| 4.95 | 0.69 | 0.76 | 1.44 |
| 5.05 | 0.78 | 0.80 | 1.29 |
| 5.15 | 1.59 | 0.84 | 1.14 |
| 5.25 | 2.44 | 0.88 | 1.00 |
| 5.35 | 2.74 | 0.91 | 0.89 |
| 5.45 | 1.89 | 0.99 | 0.87 |
| 5.55 | 0.97 | 1.12 | 0.87 |
| 5.65 | 0.40 | 1.15 | 0.83 |
| 5.75 | 0.14 | 1.12 | 0.85 |
| 5.85 | 0.03 | 1.11 | 0.92 |
| 5.95 | 0.01 | 1.11 | 1.03 |

At 900 K:

| r (Å) | Pd–Pd | Pd–Fr | Fr–Fr |
| --- | --- | --- | --- |
| 2.25 | 0.01 | 0 | 0 |
| 2.35 | 0.20 | 0 | 0 |
| 2.45 | 2.15 | 0 | 0 |
| 2.55 | 7.01 | 0 | 0 |
| 2.65 | 11.20 | 0.01 | 0 |
| 2.75 | 10.45 | 0.06 | 0 |
| 2.85 | 6.24 | 0.23 | 0 |
| 2.95 | 2.83 | 0.50 | 0 |
| 3.05 | 1.27 | 1.14 | 0 |
| 3.15 | 0.46 | 1.65 | 0 |
| 3.25 | 0.14 | 2.13 | 0 |
| 3.35 | 0.07 | 2.20 | 0 |
| 3.45 | 0.03 | 2.34 | 0 |
| 3.55 | 0.02 | 2.17 | 0.10 |
| 3.65 | 0 | 2.00 | 0.22 |
| 3.75 | 0 | 1.74 | 0.38 |
| 3.85 | 0 | 1.53 | 0.54 |
| 3.95 | 0.01 | 1.44 | 0.54 |
| 4.05 | 0.03 | 1.28 | 0.83 |
| 4.15 | 0.14 | 1.21 | 1.27 |
| 4.25 | 0.35 | 1.03 | 1.39 |
| 4.35 | 0.97 | 0.99 | 1.48 |
| 4.45 | 1.83 | 0.90 | 1.73 |
| 4.55 | 2.76 | 0.89 | 1.72 |
| 4.65 | 2.97 | 0.89 | 1.78 |
| 4.75 | 2.57 | 0.84 | 1.61 |
| 4.85 | 1.64 | 0.84 | 1.58 |
| 4.95 | 1.09 | 0.84 | 1.50 |
| 5.05 | 0.99 | 0.89 | 1.39 |
| 5.15 | 1.41 | 0.87 | 1.27 |
| 5.25 | 2.07 | 0.91 | 1.18 |
| 5.35 | 2.24 | 0.93 | 1.02 |
| 5.45 | 1.98 | 0.97 | 0.96 |
| 5.55 | 1.21 | 0.98 | 1.03 |
| 5.65 | 0.63 | 1.00 | 0.91 |
| 5.75 | 0.27 | 1.04 | 0.93 |
| 5.85 | 0.12 | 1.04 | 0.95 |
| 5.95 | 0.04 | 1.00 | 1.07 |

At 1100 K:

| r (Å) | Pd–Pd | Pd–Fr | Fr–Fr |
| --- | --- | --- | --- |
| 2.25 | 0.03 | 0 | 0 |
| 2.35 | 0.43 | 0 | 0 |
| 2.45 | 2.29 | 0 | 0 |
| 2.55 | 7.60 | 0 | 0 |
| 2.65 | 10.36 | 0.03 | 0 |
| 2.75 | 9.36 | 0.11 | 0 |
| 2.85 | 6.41 | 0.37 | 0 |
| 2.95 | 3.41 | 0.70 | 0 |
| 3.05 | 1.76 | 1.30 | 0 |
| 3.15 | 0.75 | 1.70 | 0.02 |
| 3.25 | 0.31 | 2.04 | 0 |
| 3.35 | 0.16 | 2.01 | 0.02 |
| 3.45 | 0.05 | 2.09 | 0.09 |
| 3.55 | 0.02 | 2.04 | 0.20 |
| 3.65 | 0.01 | 1.91 | 0.34 |
| 3.75 | 0 | 1.75 | 0.53 |
| 3.85 | 0.01 | 1.54 | 0.71 |
| 3.95 | 0.02 | 1.45 | 0.80 |
| 4.05 | 0.07 | 1.37 | 0.97 |
| 4.15 | 0.16 | 1.19 | 1.22 |
| 4.25 | 0.45 | 1.07 | 1.30 |
| 4.35 | 0.99 | 1.12 | 1.37 |
| 4.45 | 1.71 | 1.04 | 1.42 |
| 4.55 | 2.52 | 1.03 | 1.46 |
| 4.65 | 2.65 | 0.92 | 1.57 |
| 4.75 | 2.49 | 0.99 | 1.47 |
| 4.85 | 1.80 | 0.96 | 1.36 |
| 4.95 | 1.38 | 0.83 | 1.37 |
| 5.05 | 1.24 | 0.85 | 1.42 |
| 5.15 | 1.52 | 0.94 | 1.14 |
| 5.25 | 1.90 | 0.87 | 1.02 |
| 5.35 | 2.06 | 0.94 | 1.07 |
| 5.45 | 1.78 | 0.96 | 0.95 |
| 5.55 | 1.42 | 1.00 | 1.01 |
| 5.65 | 0.86 | 0.99 | 1.04 |
| 5.75 | 0.43 | 1.03 | 0.97 |
| 5.85 | 0.22 | 1.00 | 1.06 |
| 5.95 | 0.09 | 0.99 | 1.13 |

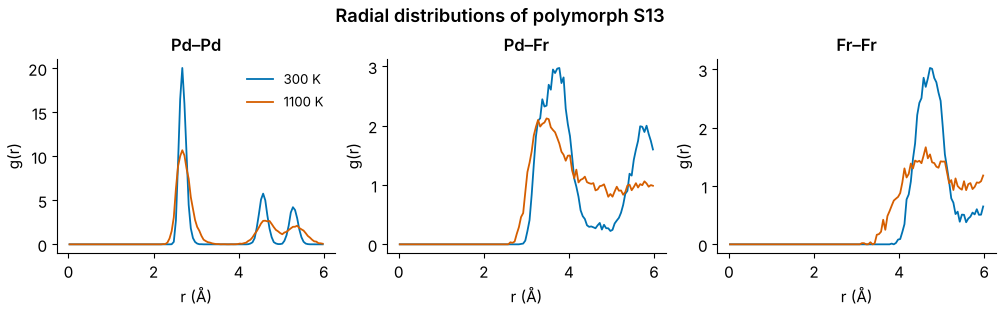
The radial distribution of each pair of elements in polymorph S13, at 300 and 1100 K.

The number of neighbours is the integral of 4πr²ρ g(r) out to the minimum after the first peak, on the finer steps. A peak under 0.8 doesn't count, and a pair is left out unless g(r), smoothed, then falls to under 1 and under 0.6 of the peak within the range gathered.

| T (K) | Pair | Peak (Å) | Height | Minimum (Å) | Of the second round the first | Of the first round the second |
| --- | --- | --- | --- | --- | --- | --- |
| 300 | Pd–Pd | 2.68 | 20.0 | 3.30 | 6.00 | 6.00 |
| 500 | Pd–Pd | 2.68 | 15.9 | 3.35 | 6.00 | 6.00 |
| 700 | Pd–Pd | 2.68 | 13.8 | 3.55 | 6.00 | 6.00 |
| 900 | Pd–Pd | 2.68 | 11.7 | 3.75 | 6.00 | 6.00 |
| 1100 | Pd–Pd | 2.68 | 10.7 | 3.80 | 6.00 | 6.00 |
| 300 | Pd–Fr | 3.78 | 3.0 | 5.00 | 4.61 | 7.68 |
| 500 | Pd–Fr | 3.68 | 2.7 | 4.80 | 4.45 | 7.42 |
| 700 | Pd–Fr | 3.48 | 2.6 | 4.90 | 4.72 | 7.87 |
| 900 | Pd–Fr | 3.48 | 2.3 | 4.90 | 4.68 | 7.80 |
| 1100 | Pd–Fr | 3.48 | 2.1 | 5.00 | 4.94 | 8.23 |
| 300 | Fr–Fr | 4.73 | 3.0 | 5.60 | 6.75 | 6.75 |
| 500 | Fr–Fr | 4.67 | 2.5 | 5.65 | 6.64 | 6.64 |
| 700 | Fr–Fr | 4.62 | 1.9 | 5.75 | 6.29 | 6.29 |
| 900 | Fr–Fr | 4.67 | 1.8 | 5.75 | 6.55 | 6.55 |

### Vibrational spectra

Each element's spectrum is the power of the Fourier transform of its velocities, in overlapping windows of 4 ps, with the frequencies corrected for the time step. For comparison the 576 harmonic modes of the same box were found at 0 K by finite displacements, up to 6.8 THz, and none is imaginary beyond 0.3i THz. The difference between the two is from expansion and anharmonic motion.

The spectrum of Pd in 1/THz, smoothed by a Gaussian of σ = 0.15 THz, up to 7.6 THz and without the empty rows:

| THz | Harmonic | 300 K | 500 K | 700 K | 900 K | 1100 K |
| --- | --- | --- | --- | --- | --- | --- |
| 0.12 | 0.010 | 0.034 | 0.032 | 0.072 | 0.042 | 0.078 |
| 0.38 | 0.018 | 0.058 | 0.064 | 0.073 | 0.064 | 0.078 |
| 0.62 | 0.044 | 0.080 | 0.083 | 0.078 | 0.081 | 0.083 |
| 0.88 | 0.094 | 0.084 | 0.077 | 0.085 | 0.081 | 0.089 |
| 1.12 | 0.122 | 0.096 | 0.080 | 0.096 | 0.090 | 0.103 |
| 1.38 | 0.120 | 0.121 | 0.120 | 0.125 | 0.135 | 0.140 |
| 1.62 | 0.133 | 0.145 | 0.165 | 0.177 | 0.203 | 0.200 |
| 1.88 | 0.158 | 0.159 | 0.176 | 0.222 | 0.248 | 0.251 |
| 2.12 | 0.171 | 0.178 | 0.191 | 0.250 | 0.264 | 0.270 |
| 2.38 | 0.133 | 0.265 | 0.245 | 0.252 | 0.255 | 0.255 |
| 2.62 | 0.238 | 0.311 | 0.254 | 0.216 | 0.218 | 0.220 |
| 2.88 | 0.352 | 0.229 | 0.196 | 0.176 | 0.178 | 0.187 |
| 3.12 | 0.171 | 0.149 | 0.154 | 0.165 | 0.168 | 0.178 |
| 3.38 | 0.137 | 0.138 | 0.167 | 0.172 | 0.180 | 0.185 |
| 3.62 | 0.126 | 0.172 | 0.196 | 0.183 | 0.186 | 0.182 |
| 3.88 | 0.218 | 0.201 | 0.196 | 0.177 | 0.170 | 0.159 |
| 4.12 | 0.238 | 0.194 | 0.179 | 0.153 | 0.146 | 0.131 |
| 4.38 | 0.197 | 0.163 | 0.155 | 0.127 | 0.123 | 0.117 |
| 4.62 | 0.158 | 0.126 | 0.121 | 0.109 | 0.111 | 0.110 |
| 4.88 | 0.097 | 0.093 | 0.091 | 0.101 | 0.113 | 0.111 |
| 5.12 | 0.079 | 0.077 | 0.084 | 0.106 | 0.121 | 0.122 |
| 5.38 | 0.061 | 0.080 | 0.110 | 0.122 | 0.141 | 0.128 |
| 5.62 | 0.066 | 0.106 | 0.153 | 0.140 | 0.151 | 0.123 |
| 5.88 | 0.072 | 0.161 | 0.180 | 0.141 | 0.130 | 0.111 |
| 6.12 | 0.198 | 0.185 | 0.176 | 0.130 | 0.100 | 0.086 |
| 6.38 | 0.262 | 0.158 | 0.135 | 0.102 | 0.075 | 0.058 |
| 6.62 | 0.212 | 0.103 | 0.077 | 0.063 | 0.051 | 0.040 |
| 6.88 | 0.100 | 0.047 | 0.039 | 0.036 | 0.033 | 0.030 |
| 7.12 | 0.007 | 0.019 | 0.023 | 0.023 | 0.023 | 0.022 |
| 7.38 | 0.000 | 0.012 | 0.014 | 0.016 | 0.017 | 0.016 |
| 7.62 | 0.000 | 0.008 | 0.010 | 0.012 | 0.012 | 0.013 |

The spectrum of Fr in 1/THz, smoothed by a Gaussian of σ = 0.15 THz, up to 7.6 THz and without the empty rows:

| THz | Harmonic | 300 K | 500 K | 700 K | 900 K | 1100 K |
| --- | --- | --- | --- | --- | --- | --- |
| 0.12 | 0.020 | 0.117 | 0.188 | 0.360 | 0.341 | 0.479 |
| 0.38 | 0.040 | 0.342 | 0.492 | 0.485 | 0.460 | 0.513 |
| 0.62 | 0.199 | 0.604 | 0.685 | 0.583 | 0.557 | 0.543 |
| 0.88 | 0.587 | 0.698 | 0.676 | 0.606 | 0.597 | 0.523 |
| 1.12 | 0.761 | 0.684 | 0.605 | 0.529 | 0.536 | 0.458 |
| 1.38 | 0.707 | 0.541 | 0.460 | 0.381 | 0.403 | 0.354 |
| 1.62 | 0.546 | 0.328 | 0.291 | 0.258 | 0.286 | 0.260 |
| 1.88 | 0.403 | 0.179 | 0.157 | 0.179 | 0.193 | 0.181 |
| 2.12 | 0.269 | 0.100 | 0.095 | 0.135 | 0.139 | 0.126 |
| 2.38 | 0.120 | 0.110 | 0.099 | 0.112 | 0.116 | 0.096 |
| 2.62 | 0.091 | 0.128 | 0.096 | 0.084 | 0.082 | 0.071 |
| 2.88 | 0.150 | 0.075 | 0.054 | 0.046 | 0.046 | 0.044 |
| 3.12 | 0.061 | 0.021 | 0.020 | 0.021 | 0.024 | 0.024 |
| 3.38 | 0.014 | 0.007 | 0.009 | 0.011 | 0.014 | 0.014 |
| 3.62 | 0.003 | 0.005 | 0.006 | 0.008 | 0.009 | 0.009 |
| 3.88 | 0.006 | 0.005 | 0.005 | 0.006 | 0.007 | 0.007 |
| 4.12 | 0.004 | 0.003 | 0.003 | 0.004 | 0.005 | 0.005 |
| 4.38 | 0.001 | 0.002 | 0.002 | 0.003 | 0.004 | 0.004 |
| 4.62 | 0.001 | 0.001 | 0.002 | 0.002 | 0.003 | 0.003 |
| 4.88 | 0.001 | 0.001 | 0.001 | 0.002 | 0.002 | 0.002 |
| 5.12 | 0.000 | 0.001 | 0.001 | 0.001 | 0.002 | 0.002 |
| 5.38 | 0.000 | 0.001 | 0.001 | 0.001 | 0.001 | 0.001 |
| 5.62 | 0.000 | 0.001 | 0.001 | 0.001 | 0.001 | 0.001 |
| 5.88 | 0.000 | 0.001 | 0.001 | 0.001 | 0.001 | 0.001 |
| 6.12 | 0.000 | 0.000 | 0.000 | 0.001 | 0.001 | 0.001 |

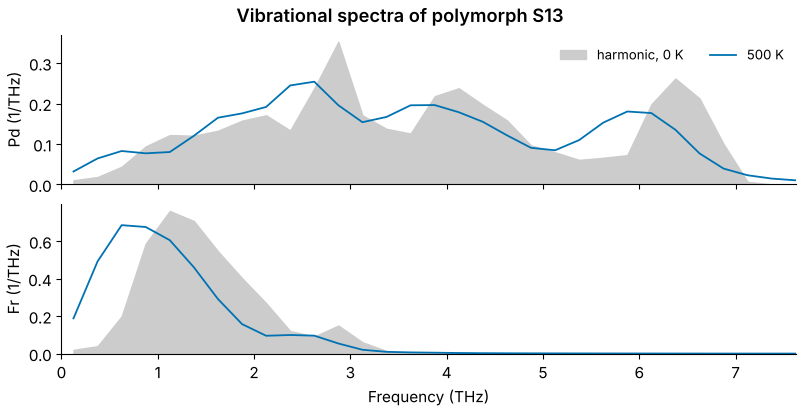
Each element's vibrational spectrum in polymorph S13, from its velocities at 500 K, over the harmonic spectrum of the same box at 0 K (grey). Each curve has an area of 1.

Each element's mean frequency is the first moment of its spectrum before smoothing, from 0.2 THz to a quarter above the highest harmonic mode. Broad tails count in it, so it can rise while the peaks fall. The table has it in THz, with the error from the scatter between parts of the run, as a root mean square over the temperatures, and its change from the harmonic one.

| Element | Harmonic | 300 K | 500 K | 700 K | 900 K | 1100 K |
| --- | --- | --- | --- | --- | --- | --- |
| Pd | 3.79 | 3.60 ± 0.04 (−4.9%) | 3.62 ± 0.04 (−4.4%) | 3.47 ± 0.04 (−8.5%) | 3.42 ± 0.04 (−9.8%) | 3.30 ± 0.04 (−12.8%) |
| Fr | 1.49 | 1.20 ± 0.01 (−19.4%) | 1.11 ± 0.01 (−25.7%) | 1.12 ± 0.01 (−24.8%) | 1.15 ± 0.01 (−22.8%) | 1.11 ± 0.01 (−25.4%) |
